# Simulated properties of RbCu2BO3, polymorph S2

The nominal charges in RbCu2BO3 are Rb +1, Cu +1, B +3 and O -2. A structure search gave the polymorphs and their orderings their names. “The learned potential” is the interatomic potential of that search. Our DFT code, like VASP, is a plane-wave DFT code. These logs supplement a report on the compound, whose other calculations supply the inputs that aren't derived here.

S2, an ordered state, as relaxed in r²SCAN+rVV10 with no U, in fractional coordinates:
Pbam; a 9.915, b 11.477, c 4.122, α 90.0, β 90.0, γ 90.0
Rb 4g 0.506 0.261 0.000
Cu 2b 0.500 0.500 0.500
Cu 2d 0.000 0.500 0.500
Cu 4h 0.253 0.117 0.500
B 4h 0.256 0.868 0.500
O 4h 0.108 0.373 0.500
O 4h 0.321 0.471 0.500
O 4h 0.686 0.735 0.500
Rb has 4 O at 2.77–2.81 Å; Cu has 2 O at 1.80–1.83 Å; B has 3 O at 1.35–1.41 Å.
By those neighbours, the Rb polyhedra share edges with one another and form chains; the Cu polyhedra share corners with one another and form isolated groups; no two B share an anion. All the bonds between cations and anions together form a three-dimensional network.

A calculation below may use another cell or other axes, or relax the structure again.

## Charges and bonding of RbCu2BO3 in polymorph S2

It is one ordered structure, in space group Pbam.

Bader's analysis divides space at the surfaces across which the electron density has no gradient, so that each nucleus has a basin. The basins were found in the density of all electrons, rebuilt from the projector-augmented waves, with the weights of Yu and Trinkle in critic2. The smooth valence density was then added up in them, since a grid can't resolve the cusps at the nuclei.

The cell has 28 atoms, and these vectors in Å, which fix the axes x, y and z and all fractional coordinates: a₁ = (0.0000, 0.0000, 4.1216); a₂ = (9.9146, 0.0000, 0.0000); a₃ = (0.0000, 11.4769, 0.0000). The density is that of r²SCAN+rVV10 in VASP at 600 eV, on a 4×2×2 mesh of k-points, and is tabulated on a grid of 60×144×180 points.

```
       N       E                     dE             d eps       ncg     rms          rms(c)
DAV:   1    -0.289219666431E+03   -0.28922E+03   -0.55721E+00  4224   0.275E+01    0.985E+00
DAV:   2    -0.288956419524E+03    0.26325E+00   -0.52173E+00  3640   0.314E+01    0.730E+00
DAV:   3    -0.288674065193E+03    0.28235E+00   -0.15285E+00  4008   0.180E+01    0.314E+00
DAV:   4    -0.288714454885E+03   -0.40390E-01   -0.51709E-01  5072   0.487E+00    0.686E+00
DAV:   5    -0.288717315194E+03   -0.28603E-02   -0.74585E-02  5696   0.169E+00    0.113E+01
DAV:   6    -0.288717959847E+03   -0.64465E-03   -0.49759E-02  4352   0.216E+00    0.107E+01
DAV:   7    -0.288718535689E+03   -0.57584E-03   -0.17284E-02  4672   0.124E+00    0.945E+00
DAV:   8    -0.288718141844E+03    0.39385E-03   -0.57577E-03  4616   0.700E-01    0.861E+00
DAV:   9    -0.288718377575E+03   -0.23573E-03   -0.27112E-03  5976   0.250E-01    0.803E+00
DAV:  10    -0.288718293508E+03    0.84067E-04   -0.36952E-04  4976   0.138E-01    0.701E+00
DAV:  11    -0.288718135036E+03    0.15847E-03   -0.21481E-04  4000   0.183E-01    0.577E+00
DAV:  12    -0.288718099527E+03    0.35509E-04   -0.13170E-04  4728   0.499E-02    0.492E+00
DAV:  13    -0.288717984149E+03    0.11538E-03   -0.31611E-04  4160   0.101E-01    0.257E+00
DAV:  14    -0.288717928835E+03    0.55314E-04   -0.14357E-04  3776   0.875E-02    0.142E+00
DAV:  15    -0.288717916683E+03    0.12151E-04   -0.15887E-04  4968   0.571E-02    0.339E-01
DAV:  16    -0.288717915397E+03    0.12867E-05   -0.24484E-05  2456   0.296E-02
   1 F= -.28871792E+03 E0= -.28871792E+03  d E =-.609466E-21
```

This is critic2's table, with the atoms in order of atomic number. Volumes are in bohr³, each of 0.14818 Å³. The last column has the valence electrons in each basin, and the columns cp, ncp and mult, which label the sites, aren't used. Nor are Pop and Lap, the sums of the whole density and its Laplacian, which the cusps spoil.

```
* Integrated atomic properties
# Integrable properties 1 to 4
# Id   cp   ncp   Name  Z   mult     Volume            Pop             Lap          electrons
  1    1    1      B    5   --   1.37852256E+01  2.63796929E+00 -3.08238498E-02  6.29049065E-01
  2    2    1      B    5   --   1.37852256E+01  2.63796929E+00 -3.08238498E-02  6.29049065E-01
  3    3    1      B    5   --   1.37852256E+01  2.63796929E+00 -3.08238498E-02  6.29049065E-01
  4    4    1      B    5   --   1.37852256E+01  2.63796929E+00 -3.08238498E-02  6.29049065E-01
  5    5    2      O    8   --   1.09796178E+02  9.46690361E+00 -3.87690092E-01  7.47108679E+00
  6    6    2      O    8   --   1.09796178E+02  9.46690361E+00 -3.87690101E-01  7.47108679E+00
  7    7    2      O    8   --   1.09796178E+02  9.46690361E+00 -3.87690095E-01  7.47108679E+00
  8    8    2      O    8   --   1.09796178E+02  9.46690361E+00 -3.87690098E-01  7.47108679E+00
  9    9    3      O    8   --   1.10377325E+02  9.42981584E+00 -2.10518242E+00  7.38459024E+00
  10   10   3      O    8   --   1.10377325E+02  9.42981584E+00 -2.10518242E+00  7.38459024E+00
  11   11   3      O    8   --   1.10377325E+02  9.42981584E+00 -2.10518242E+00  7.38459024E+00
  12   12   3      O    8   --   1.10377325E+02  9.42981584E+00 -2.10518242E+00  7.38459024E+00
  13   13   4      O    8   --   1.10066071E+02  9.53027591E+00  4.02332591E-01  7.46642040E+00
  14   14   4      O    8   --   1.10066071E+02  9.53027591E+00  4.02332599E-01  7.46642040E+00
  15   15   4      O    8   --   1.10066071E+02  9.53027591E+00  4.02332590E-01  7.46642040E+00
  16   16   4      O    8   --   1.10066071E+02  9.53027591E+00  4.02332598E-01  7.46642040E+00
  17   17   5      Cu   29  --   1.33654493E+02  7.09052033E+01  4.62339379E+00  1.04320562E+01
  18   18   5      Cu   29  --   1.33654493E+02  7.09052033E+01  4.62339379E+00  1.04320562E+01
  19   19   6      Cu   29  --   1.39998403E+02  7.09113399E+01 -8.72193303E-02  1.04379886E+01
  20   20   6      Cu   29  --   1.39998403E+02  7.09113399E+01 -8.72193600E-02  1.04379886E+01
  21   21   7      Cu   29  --   1.38182164E+02  2.79881144E+01 -1.43586109E+00  1.04408536E+01
  22   22   7      Cu   29  --   1.38182164E+02  2.79881144E+01 -1.43586109E+00  1.04408536E+01
  23   23   7      Cu   29  --   1.38182164E+02  2.79881144E+01 -1.43586109E+00  1.04408536E+01
  24   24   7      Cu   29  --   1.38182164E+02  2.79881144E+01 -1.43586109E+00  1.04408536E+01
  25   25   8      Rb   37  --   1.72191518E+02  6.40459516E+01  1.28913765E+00  8.17297368E+00
  26   26   8      Rb   37  --   1.72191518E+02  6.40459516E+01  1.28913763E+00  8.17297368E+00
  27   27   8      Rb   37  --   1.72191518E+02  6.40459516E+01  1.28913765E+00  8.17297368E+00
  28   28   8      Rb   37  --   1.72191518E+02  6.40459516E+01  1.28913763E+00  8.17297368E+00
------------------------------------------------------------------------------------------------
  Sum                            3.16489972E+03  7.76029209E+02 -5.07604181E-10  2.07999985E+02
```

critic2 took 4.0 s, reading the grids included, with 16 threads (AMD EPYC).

The basins hold 208.000 of the cell's 208 valence electrons, and fill 468.99 of its 468.99 Å³. An atom's charge is the valence count that the calculation gives it, less the electrons N in its basin. Its radius is that of a sphere of the basin's volume.

| Site | Atoms | Fractional position | Valence | N | Charge (e) | Volume (Å³) | Radius (Å) |
| --- | --- | --- | --- | --- | --- | --- | --- |
| Rb | 4 | 0.000 0.506 0.261 | 9 | 8.173 | +0.827 | 25.52 | 1.83 |
| Cu1 | 2 | 0.500 0.500 0.500 | 11 | 10.432 | +0.568 | 19.81 | 1.68 |
| Cu2 | 2 | 0.500 0.000 0.500 | 11 | 10.438 | +0.562 | 20.75 | 1.70 |
| Cu3 | 4 | 0.500 0.253 0.117 | 11 | 10.441 | +0.559 | 20.48 | 1.70 |
| B | 4 | 0.500 0.256 0.868 | 3 | 0.629 | +2.371 | 2.04 | 0.79 |
| O1 | 4 | 0.500 0.108 0.373 | 6 | 7.471 | -1.471 | 16.27 | 1.57 |
| O2 | 4 | 0.500 0.321 0.471 | 6 | 7.385 | -1.385 | 16.36 | 1.57 |
| O3 | 4 | 0.500 0.686 0.735 | 6 | 7.466 | -1.466 | 16.31 | 1.57 |

For an error bar the charges were found again in r²SCAN with lighter settings: 500 eV, a 3×1×1 mesh, a grid of 50×120×144 points and no rVV10.

```
* Integrated atomic properties
# Integrable properties 1 to 4
# Id   cp   ncp   Name  Z   mult     Volume            Pop             Lap          electrons
  1    1    1      B    5   --   1.40511092E+01  2.65258506E+00  1.43139802E-01  6.41100577E-01
  2    2    1      B    5   --   1.40511092E+01  2.65258506E+00  1.43139802E-01  6.41100577E-01
  3    3    1      B    5   --   1.40511092E+01  2.65258506E+00  1.43139802E-01  6.41100577E-01
  4    4    1      B    5   --   1.40511092E+01  2.65258506E+00  1.43139802E-01  6.41100577E-01
  5    5    2      O    8   --   1.09618453E+02  9.67610026E+00 -1.71003030E+00  7.46485575E+00
  6    6    2      O    8   --   1.09618453E+02  9.67610026E+00 -1.71003031E+00  7.46485575E+00
  7    7    2      O    8   --   1.09618453E+02  9.67610026E+00 -1.71003030E+00  7.46485575E+00
  8    8    2      O    8   --   1.09618453E+02  9.67610026E+00 -1.71003030E+00  7.46485575E+00
  9    9    3      O    8   --   1.10119067E+02  9.37217792E+00  6.58495535E+00  7.38071007E+00
  10   10   3      O    8   --   1.10119067E+02  9.37217792E+00  6.58495535E+00  7.38071007E+00
  11   11   3      O    8   --   1.10119067E+02  9.37217792E+00  6.58495535E+00  7.38071007E+00
  12   12   3      O    8   --   1.10119067E+02  9.37217792E+00  6.58495535E+00  7.38071007E+00
  13   13   4      O    8   --   1.09677631E+02  9.48305045E+00 -1.19705316E-01  7.46140412E+00
  14   14   4      O    8   --   1.09677631E+02  9.48305045E+00 -1.19705299E-01  7.46140412E+00
  15   15   4      O    8   --   1.09677631E+02  9.48305045E+00 -1.19705322E-01  7.46140412E+00
  16   16   4      O    8   --   1.09677631E+02  9.48305045E+00 -1.19705303E-01  7.46140412E+00
  17   17   5      Cu   29  --   1.33688120E+02  1.06183265E+02 -9.46620784E+00  1.04346768E+01
  18   18   5      Cu   29  --   1.33688120E+02  1.06183265E+02 -9.46620784E+00  1.04346768E+01
  19   19   6      Cu   29  --   1.40152753E+02  1.06191167E+02  4.06371612E+00  1.04418496E+01
  20   20   6      Cu   29  --   1.40152753E+02  1.06191167E+02  4.06371612E+00  1.04418496E+01
  21   21   7      Cu   29  --   1.38089905E+02  2.80677052E+01 -2.14178207E+00  1.04404000E+01
  22   22   7      Cu   29  --   1.38089905E+02  2.80677052E+01 -2.14178207E+00  1.04404000E+01
  23   23   7      Cu   29  --   1.38089905E+02  2.80677052E+01 -2.14178207E+00  1.04404000E+01
  24   24   7      Cu   29  --   1.38089905E+02  2.80677052E+01 -2.14178207E+00  1.04404000E+01
  25   25   8      Rb   37  --   1.72748328E+02  3.51660378E+01 -5.53316276E-02  8.17326880E+00
  26   26   8      Rb   37  --   1.72748328E+02  3.51660378E+01 -5.53316052E-02  8.17326880E+00
  27   27   8      Rb   37  --   1.72748328E+02  3.51660378E+01 -5.53316113E-02  8.17326880E+00
  28   28   8      Rb   37  --   1.72748328E+02  3.51660378E+01 -5.53316254E-02  8.17326880E+00
------------------------------------------------------------------------------------------------
  Sum                            3.16489972E+03  8.02419490E+02 -3.39869098E-10  2.08000010E+02
```

critic2 took 2.6 s, reading the grids included, with 16 threads (Intel(R) Xeon(R) Processor).

Then they were found with those settings in the hybrid HSE06.

```
       N       E                     dE             d eps       ncg     rms          rms(c)
DAV:   1    -0.198876325891E+03   -0.19888E+03   -0.42253E+00   750   0.160E+01    0.843E+00
DAV:   2    -0.198877467217E+03   -0.11413E-02   -0.12731E+00   660   0.108E+01    0.923E+00
DAV:   3    -0.198866043371E+03    0.11424E-01   -0.20327E-01   900   0.297E+00    0.659E+00
DAV:   4    -0.198861997770E+03    0.40456E-02   -0.20584E-02   780   0.761E-01    0.440E+00
DAV:   5    -0.198856455713E+03    0.55421E-02   -0.77084E-03   660   0.838E-01    0.309E+00
DAV:   6    -0.198854195360E+03    0.22604E-02   -0.27735E-03   630   0.372E-01    0.220E+00
DAV:   7    -0.198852966354E+03    0.12290E-02   -0.62624E-04   420   0.145E-01    0.161E+00
DAV:   8    -0.198852315312E+03    0.65104E-03   -0.55273E-04   420   0.961E-02    0.117E+00
DAV:   9    -0.198851990885E+03    0.32443E-03   -0.32545E-04   420   0.114E-01    0.854E-01
DAV:  10    -0.198851832311E+03    0.15857E-03   -0.25453E-04   330   0.868E-02    0.617E-01
DAV:  11    -0.198851759982E+03    0.72329E-04   -0.16784E-04   330   0.815E-02    0.445E-01
DAV:  12    -0.198851730463E+03    0.29519E-04   -0.12670E-04   240   0.621E-02    0.317E-01
DAV:  13    -0.198851721699E+03    0.87643E-05   -0.89894E-05   240   0.567E-02    0.225E-01
DAV:  14    -0.198851722092E+03   -0.39293E-06   -0.68244E-05   240   0.449E-02
   1 F= -.19885172E+03 E0= -.19885172E+03  d E =-.165208E-25
```

```
* Integrated atomic properties
# Integrable properties 1 to 4
# Id   cp   ncp   Name  Z   mult     Volume            Pop             Lap          electrons
  1    1    1      B    5   --   1.41802931E+01  2.66547612E+00  1.43364875E-01  6.53981678E-01
  2    2    1      B    5   --   1.41803073E+01  2.66547683E+00  1.43365239E-01  6.53982321E-01
  3    3    1      B    5   --   1.41803144E+01  2.66547704E+00  1.43365220E-01  6.53982493E-01
  4    4    1      B    5   --   1.41802947E+01  2.66547620E+00  1.43364945E-01  6.53981732E-01
  5    5    2      O    8   --   1.10301724E+02  9.68121149E+00 -1.17187956E+00  7.46969671E+00
  6    6    2      O    8   --   1.10301729E+02  9.68121181E+00 -1.17188258E+00  7.46969720E+00
  7    7    2      O    8   --   1.10301729E+02  9.68121171E+00 -1.17186954E+00  7.46969712E+00
  8    8    2      O    8   --   1.10301722E+02  9.68121173E+00 -1.17189195E+00  7.46969697E+00
  9    9    3      O    8   --   1.10999455E+02  9.37617262E+00  3.71639725E+00  7.38457062E+00
  10   10   3      O    8   --   1.10999456E+02  9.37617303E+00  3.71645753E+00  7.38457102E+00
  11   11   3      O    8   --   1.10999458E+02  9.37617305E+00  3.71644741E+00  7.38457106E+00
  12   12   3      O    8   --   1.10999462E+02  9.37617277E+00  3.71641892E+00  7.38457078E+00
  13   13   4      O    8   --   1.10154294E+02  9.48867896E+00  2.30912025E-01  7.46656115E+00
  14   14   4      O    8   --   1.10154280E+02  9.48867912E+00  2.30908456E-01  7.46656119E+00
  15   15   4      O    8   --   1.10154292E+02  9.48867925E+00  2.30913883E-01  7.46656131E+00
  16   16   4      O    8   --   1.10154294E+02  9.48867919E+00  2.30919632E-01  7.46656144E+00
  17   17   5      Cu   29  --   1.31456361E+02  1.06169219E+02 -6.34830266E+00  1.04225805E+01
  18   18   5      Cu   29  --   1.31456464E+02  1.06169220E+02 -6.34843007E+00  1.04225812E+01
  19   19   6      Cu   29  --   1.38667526E+02  1.06181975E+02  4.25442656E+00  1.04351227E+01
  20   20   6      Cu   29  --   1.38667499E+02  1.06181975E+02  4.25443542E+00  1.04351225E+01
  21   21   7      Cu   29  --   1.36148070E+02  2.80572220E+01 -1.86965371E+00  1.04301870E+01
  22   22   7      Cu   29  --   1.36148057E+02  2.80572216E+01 -1.86964913E+00  1.04301868E+01
  23   23   7      Cu   29  --   1.36148063E+02  2.80572214E+01 -1.86964981E+00  1.04301869E+01
  24   24   7      Cu   29  --   1.36148088E+02  2.80572222E+01 -1.86964839E+00  1.04301872E+01
  25   25   8      Rb   37  --   1.73979106E+02  3.51580428E+01  7.78673257E-03  8.16560172E+00
  26   26   8      Rb   37  --   1.73979091E+02  3.51580059E+01  7.79098364E-03  8.16560163E+00
  27   27   8      Rb   37  --   1.73979093E+02  3.51580440E+01  7.78881276E-03  8.16560179E+00
  28   28   8      Rb   37  --   1.73979100E+02  3.51580060E+01  7.79093525E-03  8.16560154E+00
  29    --   --    ??   --  --   4.00021721E-01  5.47935691E-04 -9.99867010E-03  5.50898461E-04
  30    --   --    ??   --  --   4.00022594E-01  5.47936651E-04 -9.99915519E-03  5.50899497E-04
  31    --   --    ??   --  --   4.00023980E-01  5.47938429E-04 -9.99957520E-03  5.50901600E-04
  32    --   --    ??   --  --   4.00024436E-01  5.47938663E-04 -1.00000236E-02  5.50901999E-04
------------------------------------------------------------------------------------------------
  Sum                            3.16489972E+03  8.02411727E+02 -2.33030640E-10  2.08000010E+02
```

The error bar is the root of the sum of the squares of the two changes in each element's mean. It covers the settings and the choice between these two functionals, and not the choice of how to divide space.

| Element | First run (e) | Lighter settings (e) | HSE06 (e) | ± |
| --- | --- | --- | --- | --- |
| Rb | +0.827 | +0.827 | +0.834 | 0.008 |
| Cu | +0.562 | +0.561 | +0.570 | 0.010 |
| B | +2.371 | +2.359 | +2.346 | 0.018 |
| O | -1.441 | -1.436 | -1.440 | 0.007 |

Hirshfeld's rule divides space otherwise. It shares the density at each point among the atoms in proportion to their free, neutral densities, and usually gives smaller charges. Here it was applied to the smooth valence density of the first run.

```
* Integrated atomic properties
# Integrable properties 1 to 4
# Id   cp   ncp   Name  Z   mult     Volume            Pop             Lap          electrons
  1    1    1      B    5   --   8.89314187E+01  4.79795451E+00  4.09479152E+00  2.80968961E+00
  2    2    1      B    5   --   8.89314187E+01  4.79795451E+00  4.09479152E+00  2.80968961E+00
  3    3    1      B    5   --   8.89314187E+01  4.79795451E+00  4.09479152E+00  2.80968961E+00
  4    4    1      B    5   --   8.89314187E+01  4.79795451E+00  4.09479152E+00  2.80968961E+00
  5    5    2      O    8   --   6.18513500E+01  8.34641228E+00 -2.15185846E+00  6.34019540E+00
  6    6    2      O    8   --   6.18513500E+01  8.34641228E+00 -2.15185846E+00  6.34019540E+00
  7    7    2      O    8   --   6.18513500E+01  8.34641228E+00 -2.15185846E+00  6.34019540E+00
  8    8    2      O    8   --   6.18513500E+01  8.34641228E+00 -2.15185846E+00  6.34019540E+00
  9    9    3      O    8   --   5.84673848E+01  8.31762516E+00 -2.09779132E+00  6.26135054E+00
  10   10   3      O    8   --   5.84673848E+01  8.31762516E+00 -2.09779132E+00  6.26135054E+00
  11   11   3      O    8   --   5.84673848E+01  8.31762516E+00 -2.09779132E+00  6.26135054E+00
  12   12   3      O    8   --   5.84673848E+01  8.31762516E+00 -2.09779132E+00  6.26135054E+00
  13   13   4      O    8   --   6.19781163E+01  8.40635030E+00 -2.29554475E+00  6.33246977E+00
  14   14   4      O    8   --   6.19781163E+01  8.40635030E+00 -2.29554475E+00  6.33246977E+00
  15   15   4      O    8   --   6.19781163E+01  8.40635030E+00 -2.29554475E+00  6.33246977E+00
  16   16   4      O    8   --   6.19781163E+01  8.40635030E+00 -2.29554475E+00  6.33246977E+00
  17   17   5      Cu   29  --   1.42800521E+02  7.12192053E+01 -6.71233430E-02  1.07557040E+01
  18   18   5      Cu   29  --   1.42800521E+02  7.12192053E+01 -6.71233428E-02  1.07557040E+01
  19   19   6      Cu   29  --   1.44585434E+02  7.12304192E+01  8.70581515E-03  1.07660927E+01
  20   20   6      Cu   29  --   1.44585434E+02  7.12304192E+01  8.70581435E-03  1.07660927E+01
  21   21   7      Cu   29  --   1.44219171E+02  2.82959774E+01  4.60511080E-01  1.07580279E+01
  22   22   7      Cu   29  --   1.44219171E+02  2.82959774E+01  4.60511080E-01  1.07580279E+01
  23   23   7      Cu   29  --   1.44219171E+02  2.82959774E+01  4.60511080E-01  1.07580279E+01
  24   24   7      Cu   29  --   1.44219171E+02  2.82959774E+01  4.60511080E-01  1.07580279E+01
  25   25   8      Rb   37  --   2.32084511E+02  6.46181704E+01  2.01910068E+00  8.73736457E+00
  26   26   8      Rb   37  --   2.32084511E+02  6.46181704E+01  2.01910068E+00  8.73736457E+00
  27   27   8      Rb   37  --   2.32084511E+02  6.46181704E+01  2.01910069E+00  8.73736457E+00
  28   28   8      Rb   37  --   2.32084511E+02  6.46181704E+01  2.01910068E+00  8.73736457E+00
------------------------------------------------------------------------------------------------
  Sum                            3.16489972E+03  7.76029209E+02  2.14655627E-09  2.07999985E+02
```

critic2 took 13.5 s, reading the grids included, with 16 threads (AMD EPYC).

| Element | Valence | Mean N | Hirshfeld charge (e) | Bader charge (e) |
| --- | --- | --- | --- | --- |
| Rb | 9 | 8.737 | +0.263 | +0.827 |
| Cu | 11 | 10.759 | +0.241 | +0.562 |
| B | 3 | 2.810 | +0.190 | +2.371 |
| O | 6 | 6.311 | -0.311 | -1.441 |

The nominal charges are oxidation states that were assumed with the composition, and not calculated, so they need not be this structure's. Against them the mean Bader charges are Rb +0.83 for +1 (83%), Cu +0.56 for +1 (56%), B +2.37 for +3 (79%) and O -1.44 for -2 (72%).

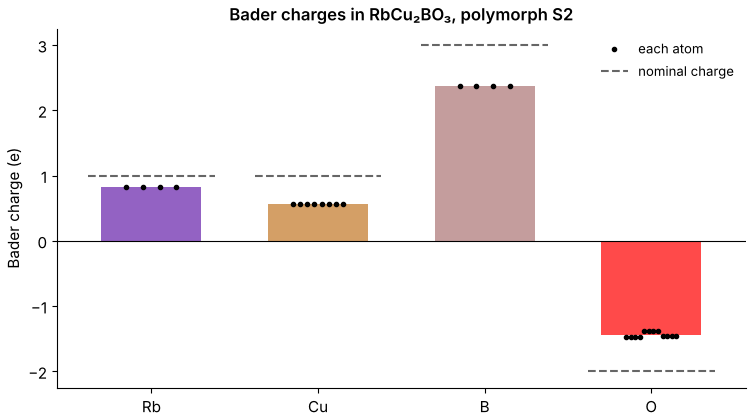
The Bader charge of each atom (dots) and each element's mean (bars), with the assumed nominal charges (dashed).

Neighbours are pairs with no third atom in the sphere that they span, and within 1.2 times either atom's nearest distance, with each distance scaled by the two covalent radii. A contact with under a fifth of the density of the densest one between the same elements is left out, as is one whose line dips twice. Along each pair's straight line the density of all electrons was interpolated, and its least value found. That lies close to the bond critical point of an unbent bond. It is low where closed shells touch, and higher where electrons are shared. Its place divides the distance into two radii.

| Pair | Distance (Å) | In the cell | Least density (e/Å³) | First radius (Å) | Second radius (Å) |
| --- | --- | --- | --- | --- | --- |
| B–O1 | 1.352 | 4 | 1.491 | 0.45 | 0.91 |
| B–O3 | 1.362 | 4 | 1.450 | 0.45 | 0.91 |
| B–O2 | 1.409 | 4 | 1.252 | 0.46 | 0.94 |
| Cu2–O1 | 1.804 | 4 | 0.873 | 0.88 | 0.92 |
| Cu3–O3 | 1.804 | 4 | 0.874 | 0.88 | 0.92 |
| Cu1–O2 | 1.806 | 4 | 0.866 | 0.88 | 0.92 |
| Cu3–O2 | 1.832 | 4 | 0.812 | 0.90 | 0.93 |
| Cu2–Cu3 | 2.792 | 4 | 0.159 | 1.40 | 1.40 |
| Rb–O1 | 2.767 | 8 | 0.138 | 1.47 | 1.30 |
| Rb–O3 | 2.811 | 8 | 0.126 | 1.49 | 1.32 |
| Rb–Cu1 | 3.427 | 8 | 0.053 | 1.75 | 1.68 |
| Rb–Cu3 | 3.489 | 8 | 0.050 | 1.74 | 1.74 |

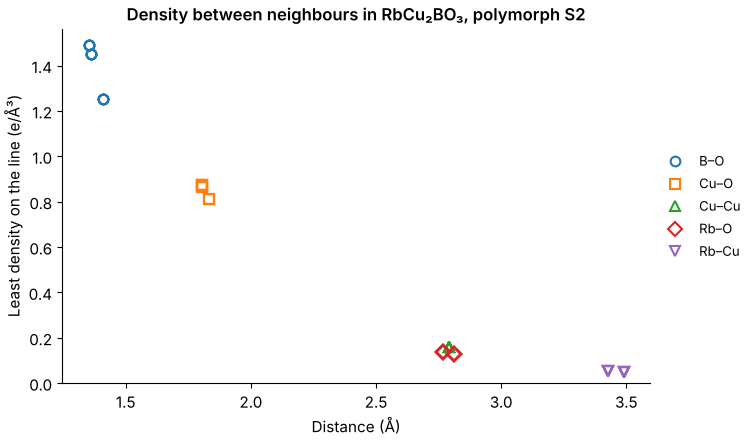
The least electron density on the straight line between each pair of neighbours, against their distance.

This is the density in e/Å³ along the densest contact of each pair of elements, against the share of the way from the first atom to the second.

| Share | B–O, 1.35 Å | Cu–O, 1.80 Å | Cu–Cu, 2.79 Å | Rb–O, 2.77 Å | Rb–Cu, 3.43 Å |
| --- | --- | --- | --- | --- | --- |
| 0.15 | 12.6 | 42.2 | 15.6 | 11 | 4.42 |
| 0.20 | 4.46 | 23.8 | 4.94 | 3.53 | 2.14 |
| 0.25 | 2.15 | 11.3 | 1.73 | 2.07 | 1.14 |
| 0.30 | 1.55 | 5.11 | 0.742 | 1.24 | 0.557 |
| 0.35 | 1.51 | 2.42 | 0.385 | 0.696 | 0.26 |
| 0.40 | 1.65 | 1.34 | 0.238 | 0.379 | 0.125 |
| 0.45 | 1.89 | 0.946 | 0.178 | 0.215 | 0.0692 |
| 0.50 | 2.22 | 0.878 | 0.159 | 0.147 | 0.0535 |
| 0.55 | 2.63 | 1.01 | 0.175 | 0.145 | 0.0604 |
| 0.60 | 3.18 | 1.32 | 0.233 | 0.204 | 0.0897 |
| 0.65 | 3.89 | 1.84 | 0.379 | 0.345 | 0.152 |
| 0.70 | 4.76 | 2.63 | 0.737 | 0.636 | 0.291 |
| 0.75 | 5.8 | 3.76 | 1.73 | 1.24 | 0.665 |
| 0.80 | 7.08 | 5.23 | 4.96 | 2.39 | 1.9 |
| 0.85 | 12.1 | 7.14 | 15.7 | 4.45 | 7.14 |

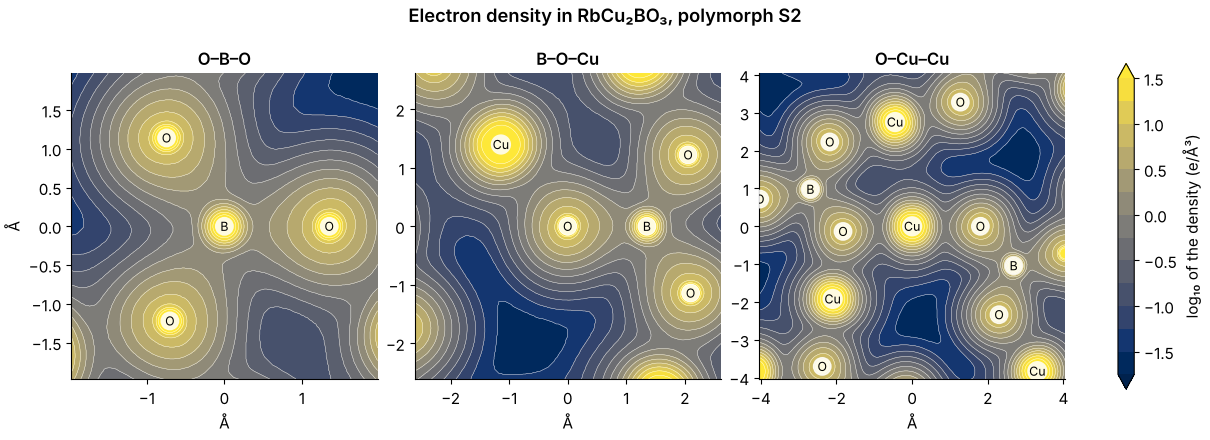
The density of all electrons in planes through O–B–O, B–O–Cu and O–Cu–Cu, with contours a quarter of a decade apart. Atoms within 0.35 Å of a plane are labelled.

The electron localisation function, ELF, is near 1 where electrons pair, 0.5 in a uniform gas, and near 0 between closed shells. It was found from the smooth valence orbitals on a grid of 28×60×70 points, so it is only qualitative near a nucleus, and means nothing inside the cores. These are its values along the same lines.

| Share | B–O | Cu–O | Cu–Cu | Rb–O | Rb–Cu |
| --- | --- | --- | --- | --- | --- |
| 0.25 | 0.45 | 0.02 | 0.23 | 0.89 | 0.89 |
| 0.30 | 0.66 | 0.05 | 0.24 | 0.88 | 0.83 |
| 0.35 | 0.81 | 0.09 | 0.22 | 0.82 | 0.65 |
| 0.40 | 0.86 | 0.11 | 0.21 | 0.59 | 0.28 |
| 0.45 | 0.88 | 0.16 | 0.18 | 0.22 | 0.06 |
| 0.50 | 0.88 | 0.31 | 0.15 | 0.06 | 0.03 |
| 0.55 | 0.87 | 0.55 | 0.17 | 0.06 | 0.07 |
| 0.60 | 0.86 | 0.75 | 0.19 | 0.25 | 0.16 |
| 0.65 | 0.82 | 0.84 | 0.20 | 0.60 | 0.23 |
| 0.70 | 0.75 | 0.85 | 0.23 | 0.80 | 0.23 |
| 0.75 | 0.64 | 0.81 | 0.23 | 0.86 | 0.25 |

| Pair | Mean ELF where the density is least |
| --- | --- |
| B–O | 0.75 |
| Cu–O | 0.26 |
| Cu–Cu | 0.15 |
| Rb–O | 0.05 |
| Rb–Cu | 0.03 |

Only the outer shell of B counts in this ELF, which raises it beside that element even where a bond is ionic. A high value there doesn't show covalent bonding.

Its maxima above 0.6 that lie over 0.45 Å from every nucleus mark bonding pairs, lone pairs, or the closed outer shell of an anion or a cation. One this close to a heavy atom can lie inside its core. In a void with almost no density the function is unreliable. Those over 0.5 Å beyond the nearest atom's covalent radius aren't listed. This is the highest beside each site.

| Nearest site | ELF | Fractional position | Distance (Å) | Next nearest | Its distance (Å) |
| --- | --- | --- | --- | --- | --- |
| Rb | 0.90 | 0.000 0.017 0.700 | 0.74 | O1 | 2.55 |
| O1 | 0.89 | 0.500 0.917 0.671 | 0.57 | B | 1.66 |
| O3 | 0.89 | 0.500 0.883 0.229 | 0.69 | B | 1.77 |
| B | 0.88 | 0.500 0.283 0.414 | 0.66 | O2 | 0.75 |
| O2 | 0.86 | 0.500 0.783 0.986 | 0.62 | Cu3 | 1.23 |

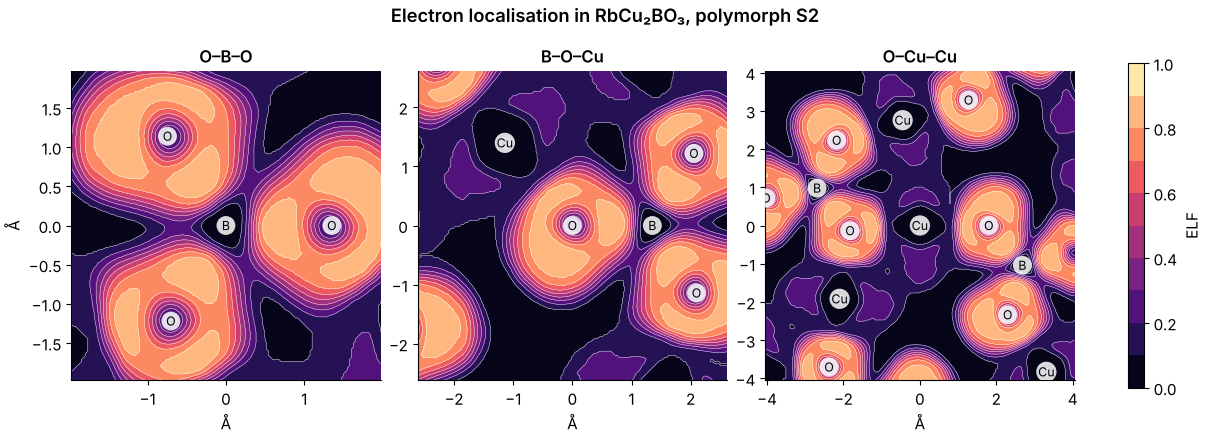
The electron localisation function of the valence electrons in planes through O–B–O, B–O–Cu and O–Cu–Cu. Atoms within 0.35 Å of a plane are labelled, and values inside their cores mean nothing. Any specks or ragged edges where the density is low are numerical noise.

VASP averages an electron's electrostatic energy in the smooth density over a small sphere round each nucleus. Between atoms of one element, a lower energy tends to bind the core electrons more tightly. It isn't a core level, which also feels exchange and correlation, and the true shape of the atom's own shells inside its sphere. So calculated core levels can split by more or less. These are VASP's values in eV, with the atoms in order of atomic number.

```
 average (electrostatic) potential at core
       1 -32.2041       2 -32.2041       3 -32.2041       4 -32.2041       5-122.1937
       6-122.1937       7-122.1937       8-122.1937       9-123.3778      10-123.3778
      11-123.3778      12-123.3778      13-122.3379      14-122.3379      15-122.3379
      16-122.3379      17 -62.7041      18 -62.7041      19 -62.0636      20 -62.0636
      21 -62.2787      22 -62.2787      23 -62.2787      24 -62.2787      25 -58.7178
      26 -58.7178      27 -58.7178      28 -58.7178
```

| Site | Energy at the core (eV) | Below the element's mean (eV) | Madelung potential of the Bader charges (V) | Of the nominal charges (V) |
| --- | --- | --- | --- | --- |
| Rb | -58.718 | 0.00 | -7.01 | -8.76 |
| Cu1 | -62.704 | +0.37 | -7.87 | -12.81 |
| Cu2 | -62.064 | -0.27 | -9.32 | -13.93 |
| Cu3 | -62.279 | -0.05 | -8.39 | -13.16 |
| B | -32.204 | 0.00 | -33.65 | -44.65 |
| O1 | -122.194 | -0.44 | +19.81 | +26.36 |
| O2 | -123.378 | +0.74 | +19.06 | +26.79 |
| O3 | -122.338 | -0.30 | +19.76 | +26.11 |

The Madelung potentials are Ewald sums over point charges at the other nuclei. A higher one binds electrons more tightly, but it leaves out the atom's own charge and the shapes of its neighbours, so it need not follow small shifts. Their energy, E = ½ Σ qV, is -12.83 eV per atom with the Bader charges and -23.41 with the nominal ones.

## Thermal expansion and heat capacity of polymorph S2

The phonons here are calculated in the learned interatomic potential that was used for the structure search.

A harmonic crystal doesn't expand. A real one does because its frequencies change with strain, so that straining it can lower the phonons' free energy at the cost of some elastic energy. Two routes are taken. The first expands to first order about the static structure, which gives every direction. The second finds the least of the free energy over several volumes, which also gives the bulk modulus against temperature, but it keeps the static shape of the cell at each volume. Neither includes the change of frequency that the phonons' own amplitudes bring.

### Polymorph S2

The structure (Pbam, 28 atoms) was taken from DFT and relaxed again in the learned potential, since phonons need a structure at rest in the forces that are used. Its volume went from 16.750 to 17.379 Å³ per atom, a change of 3.8%, and the furthest that an atom moved within the cell was 0.189 Å. The conventional cell is then a = 10.075, b = 11.393 and c = 4.239 Å, with α = 90.0°, β = 90.0° and γ = 90.0°.

The force constants come from moving each of the 28 atoms of the primitive cell by ±0.02 Å along three axes, in a supercell of 336 atoms whose shortest repeat is 19.8 Å. On a mesh of 16×6×6 wave vectors, which avoids Γ, the frequencies reach 42.39 THz and average 12.27 THz. The lowest is 0.20 THz, so none on this mesh is imaginary.

The softest interpolated modes were calculated again in supercells that hold their wave vectors, which are given in the conventional cell's reciprocal axes.

| q | Atoms in the supercell | Lowest mode as interpolated (THz) | Calculated directly (THz) |
| --- | --- | --- | --- |
| (0, 0, 1/8) | 224 | 0.15i | 0.36 |

The mesh's modes are spread as follows, per atom of the crystal. Each mode is divided among the elements by their shares of its kinetic energy.

| Frequency (THz) | All | B | O | Cu | Rb |
| --- | --- | --- | --- | --- | --- |
| 0.00 to 1.41 | 0.1977 | 0.0050 | 0.0343 | 0.0918 | 0.0666 |
| 1.41 to 2.83 | 0.4333 | 0.0073 | 0.0782 | 0.1406 | 0.2071 |
| 2.83 to 4.24 | 0.4921 | 0.0072 | 0.0728 | 0.2786 | 0.1334 |
| 4.24 to 5.65 | 0.2941 | 0.0125 | 0.1217 | 0.1436 | 0.0164 |
| 5.65 to 7.07 | 0.1642 | 0.0069 | 0.1110 | 0.0437 | 0.0027 |
| 7.07 to 8.48 | 0.1329 | 0.0030 | 0.0802 | 0.0481 | 0.0016 |
| 8.48 to 9.89 | 0.0184 | 0.0035 | 0.0138 | 0.0011 | 0.0001 |
| 9.89 to 11.31 | 0.1148 | 0.0186 | 0.0864 | 0.0094 | 0.0004 |
| 11.31 to 12.72 | 0.0811 | 0.0072 | 0.0501 | 0.0236 | 0.0002 |
| 12.72 to 14.13 | 0.0714 | 0.0079 | 0.0395 | 0.0240 | 0.0000 |
| 14.13 to 15.55 | 0.0184 | 0.0019 | 0.0156 | 0.0009 | 0.0000 |
| 15.55 to 16.96 | 0.0590 | 0.0054 | 0.0444 | 0.0092 | 0.0000 |
| 16.96 to 18.37 | 0.0655 | 0.0062 | 0.0401 | 0.0192 | 0.0000 |
| 19.78 to 21.20 | 0.1508 | 0.0710 | 0.0779 | 0.0018 | 0.0000 |
| 21.20 to 22.61 | 0.1523 | 0.0576 | 0.0865 | 0.0082 | 0.0000 |
| 22.61 to 24.02 | 0.1255 | 0.0040 | 0.1106 | 0.0108 | 0.0000 |
| 28.26 to 29.68 | 0.1171 | 0.0019 | 0.1133 | 0.0018 | 0.0000 |
| 29.68 to 31.09 | 0.0258 | 0.0003 | 0.0247 | 0.0008 | 0.0000 |
| 35.33 to 36.74 | 0.0541 | 0.0373 | 0.0167 | 0.0000 | 0.0000 |
| 36.74 to 38.16 | 0.0873 | 0.0603 | 0.0269 | 0.0000 | 0.0000 |
| 38.16 to 39.57 | 0.0015 | 0.0010 | 0.0005 | 0.0000 | 0.0000 |
| 39.57 to 40.98 | 0.1002 | 0.0721 | 0.0281 | 0.0000 | 0.0000 |
| 40.98 to 42.40 | 0.0427 | 0.0303 | 0.0123 | 0.0000 | 0.0000 |

#### Heat capacity and entropy

With x = hν/kT, a mode adds k·x²eˣ/(eˣ − 1)² to the heat capacity, k[x/(eˣ − 1) − ln(1 − e⁻ˣ)] to the entropy, and hν/2 + kT ln(1 − e⁻ˣ) to the free energy. These are averaged over the mesh, and given per atom. The mean square frequency is 290.71 THz², which corresponds to a Debye temperature of (h/k)·√(5⟨ν²⟩/3) = 1056 K.

| T (K) | Free energy (meV) | Energy (meV) | Entropy (k) | Cv (k) | Cv (J/(g K)) |
| --- | --- | --- | --- | --- | --- |
| 0 | 76.09 | 76.09 | 0.0000 | 0.0000 | 0.0000 |
| 30 | 75.93 | 76.48 | 0.2129 | 0.4164 | 0.0893 |
| 40 | 75.68 | 76.92 | 0.3596 | 0.6097 | 0.1308 |
| 50 | 75.30 | 77.52 | 0.5145 | 0.7810 | 0.1675 |
| 75 | 73.78 | 79.58 | 0.8976 | 1.1092 | 0.2379 |
| 100 | 71.46 | 82.23 | 1.2494 | 1.3342 | 0.2862 |
| 125 | 68.42 | 85.29 | 1.5658 | 1.5007 | 0.3219 |
| 150 | 64.73 | 88.67 | 1.8516 | 1.6348 | 0.3506 |
| 200 | 55.65 | 96.20 | 2.3528 | 1.8506 | 0.3969 |
| 250 | 44.56 | 104.56 | 2.7850 | 2.0246 | 0.4342 |
| 300 | 31.72 | 113.60 | 3.1673 | 2.1689 | 0.4652 |
| 350 | 17.32 | 123.21 | 3.5110 | 2.2890 | 0.4909 |
| 400 | 1.51 | 133.30 | 3.8233 | 2.3890 | 0.5124 |
| 450 | −15.59 | 143.78 | 4.1097 | 2.4723 | 0.5302 |
| 500 | −33.87 | 154.58 | 4.3739 | 2.5417 | 0.5451 |
| 600 | −73.65 | 176.97 | 4.8473 | 2.6483 | 0.5680 |
| 700 | −117.25 | 200.14 | 5.2615 | 2.7239 | 0.5842 |
| 800 | −164.20 | 223.86 | 5.6290 | 2.7787 | 0.5960 |
| 900 | −214.15 | 247.99 | 5.9587 | 2.8194 | 0.6047 |
| 1000 | −266.81 | 272.42 | 6.2575 | 2.8501 | 0.6113 |

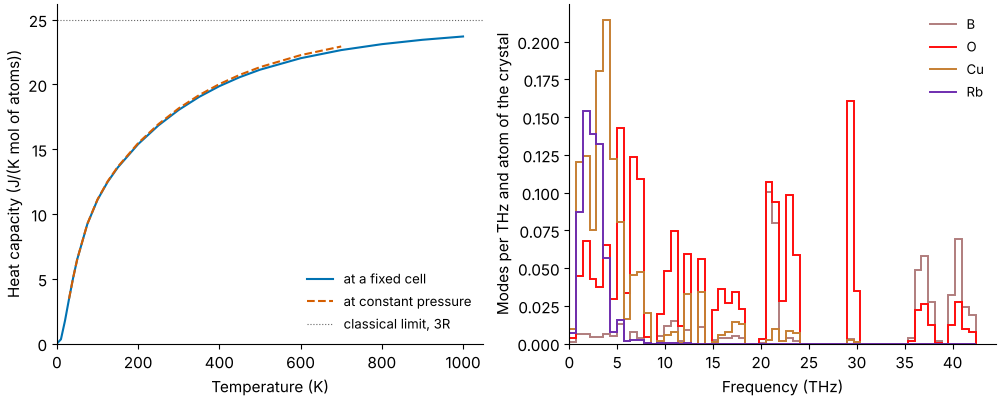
The lattice's heat capacity in S2 (left), and the density of the phonons from which it comes, divided among the elements by their shares of each mode's kinetic energy (right). The curve at constant pressure ends before the strain from warming passes 1.7% in the mean or 3% in one direction.

#### Stiffness

The cell was strained by ±0.6% in each of the six Voigt directions, with shears as engineering strains, and its atoms were relaxed each time. x, y and z are the Cartesian axes in which the conventional cell's unit vectors are a = (1.000, 0.000, 0.000), b = (0.000, 1.000, 0.000), c = (0.000, 0.000, 1.000). Stresses are in GPa, and positive in tension.

| Strain | xx | yy | zz | yz | xz | xy | Energy (meV/atom) | Largest shift (Å) |
| --- | --- | --- | --- | --- | --- | --- | --- | --- |
| +xx | 0.516 | 0.273 | 0.101 | 0.000 | 0.000 | 0.000 | 0.168 | 0.018 |
| −xx | −0.523 | −0.285 | −0.103 | 0.000 | 0.000 | 0.000 | 0.170 | 0.018 |
| +yy | 0.282 | 0.887 | 0.089 | 0.000 | 0.000 | 0.000 | 0.287 | 0.038 |
| −yy | −0.274 | −0.851 | −0.088 | 0.000 | 0.000 | 0.000 | 0.279 | 0.041 |
| +zz | 0.101 | 0.085 | 0.133 | 0.000 | 0.000 | 0.000 | 0.046 | 0.008 |
| −zz | −0.103 | −0.092 | −0.133 | 0.000 | 0.000 | 0.000 | 0.047 | 0.008 |
| +yz | 0.000 | 0.000 | 0.000 | 0.034 | 0.000 | 0.000 | 0.014 | 0.007 |
| −yz | 0.000 | 0.000 | 0.000 | −0.034 | 0.000 | 0.000 | 0.014 | 0.007 |
| +xz | 0.001 | 0.000 | 0.000 | 0.000 | 0.031 | 0.000 | 0.013 | 0.014 |
| −xz | 0.001 | 0.000 | 0.000 | 0.000 | −0.031 | 0.000 | 0.013 | 0.014 |
| +xy | −0.002 | 0.001 | 0.000 | 0.000 | 0.000 | 0.122 | 0.043 | 0.009 |
| −xy | −0.002 | 0.001 | 0.000 | 0.000 | 0.000 | −0.122 | 0.043 | 0.009 |

Each column of the stiffness is the difference between two such stresses over 0.012. So C₁₁ = (0.516 − (−0.523))/0.012 = 86.5 GPa. Making the matrix symmetric and giving it the relaxed structure's symmetry changes no entry by more than 0.2 GPa.

| C (GPa) | xx | yy | zz | yz | xz | xy |
| --- | --- | --- | --- | --- | --- | --- |
| xx | 86.5 | 46.4 | 17.0 | 0.0 | 0.0 | 0.0 |
| yy | 46.4 | 144.9 | 14.7 | 0.0 | 0.0 | 0.0 |
| zz | 17.0 | 14.7 | 22.2 | 0.0 | 0.0 | 0.0 |
| yz | 0.0 | 0.0 | 0.0 | 5.7 | 0.0 | 0.0 |
| xz | 0.0 | 0.0 | 0.0 | 0.0 | 5.2 | 0.0 |
| xy | 0.0 | 0.0 | 0.0 | 0.0 | 0.0 | 20.4 |

Its least eigenvalue is 5.2 GPa, so it resists every strain. Its inverse is the compliance S, and one over the sum of S's upper left nine entries is the static bulk modulus under even pressure, 21.6 GPa.

#### Grüneisen parameters

The force constants were calculated again in each of the twelve strained cells. A mode with eigenvector e and angular frequency ω then has γᵢ = −⟨e|∂D/∂εᵢ|e⟩/(2ω²) = −∂ln ω/∂εᵢ, where D is the dynamical matrix, and its volume parameter is the mean of γ along x, y and z. The optical modes at Γ are these. Each tensor is given the relaxed structure's symmetry, since a supercell can have less. Modes within 0.005 THz share their mean. No separate long-range electric term is added to the phonons, so the splitting of longitudinal from transverse optical modes is missing at Γ and rough near it.

| Mode | THz | Mostly | γ xx | γ yy | γ zz | γ volume |
| --- | --- | --- | --- | --- | --- | --- |
| 4 | 1.01 | Rb 45% | −6.06 | −11.17 | −0.72 | −5.98 |
| 5 | 1.02 | Cu 44% | −11.52 | −8.05 | −1.92 | −7.16 |
| 6 | 1.30 | Rb 39% | −2.18 | −0.04 | −0.92 | −1.04 |
| 7 | 1.38 | Cu 66% | −0.64 | −3.25 | 1.75 | −0.71 |
| 8 | 1.51 | Cu 61% | −1.53 | −0.04 | −0.29 | −0.62 |
| 9 | 1.55 | O 56% | −12.51 | −20.48 | −2.03 | −11.67 |
| 10 | 1.56 | Rb 78% | 1.72 | −0.78 | 0.61 | 0.52 |
| 11 | 1.68 | Cu 54% | −4.35 | −1.87 | 0.26 | −1.99 |
| 12 | 1.85 | Cu 63% | −2.80 | −3.16 | 0.67 | −1.76 |
| 13 | 1.97 | Rb 66% | −3.11 | −3.97 | −0.10 | −2.39 |
| 14 | 2.11 | Rb 73% | 1.53 | 0.56 | 0.59 | 0.89 |
| 15 | 2.26 | Rb 72% | 1.72 | 0.89 | 0.98 | 1.19 |
| 16 | 2.30 | Rb 99% | 1.47 | 1.05 | 1.51 | 1.34 |
| 17 | 2.61 | Cu 73% | 1.62 | −0.62 | 1.45 | 0.82 |
| 18 | 2.70 | Rb 79% | 1.69 | 1.11 | 1.90 | 1.57 |
| 19 | 2.81 | Rb 99% | 0.73 | −0.22 | 1.19 | 0.57 |
| 20 | 2.81 | Cu 73% | 0.73 | −0.22 | 1.19 | 0.57 |
| 21 | 2.89 | Rb 70% | 2.15 | 1.33 | 2.26 | 1.92 |
| 22 | 3.05 | Cu 45% | 1.01 | 0.19 | 1.47 | 0.89 |
| 23 | 3.32 | Cu 67% | 1.36 | 0.37 | 1.25 | 1.00 |
| 24 | 3.35 | Cu 60% | 2.20 | 0.88 | 0.97 | 1.35 |
| 25 | 3.38 | Rb 52% | 1.66 | 1.26 | 1.46 | 1.46 |
| 26 | 3.44 | Cu 56% | 1.58 | 0.88 | 1.13 | 1.20 |
| 27 | 3.55 | O 48% | 0.32 | −0.64 | 1.45 | 0.38 |
| 28 | 3.72 | O 77% | −2.21 | −7.04 | 0.54 | −2.90 |
| 29 | 3.77 | Cu 97% | 0.85 | 0.85 | 0.33 | 0.68 |
| 30 | 3.85 | Cu 90% | 1.26 | 0.76 | 0.64 | 0.89 |
| 31 | 4.00 | Cu 92% | 0.24 | 0.23 | 0.80 | 0.42 |
| 32 | 4.13 | Cu 89% | 1.29 | 0.36 | 0.32 | 0.66 |
| 33 | 4.47 | Cu 88% | 1.20 | 0.83 | 0.18 | 0.74 |
| 34 | 4.71 | Cu 84% | 0.20 | 0.59 | 0.47 | 0.42 |
| 35 | 4.91 | O 73% | 2.54 | 1.06 | 1.76 | 1.79 |
| 36 | 4.97 | O 55% | 0.03 | −1.05 | 0.51 | −0.17 |
| 37 | 4.98 | O 78% | 2.62 | 1.43 | 1.85 | 1.97 |
| 38 | 5.07 | Cu 80% | 0.12 | −0.25 | 0.11 | −0.01 |
| 39 | 5.27 | O 72% | 0.08 | −2.31 | 0.75 | −0.49 |
| 40 | 5.67 | Cu 74% | 0.10 | 0.15 | 0.25 | 0.17 |
| 41 | 6.07 | O 69% | 0.38 | −0.16 | 0.71 | 0.31 |
| 42 | 6.50 | O 64% | −0.22 | −0.91 | 0.21 | −0.31 |
| 43 | 6.56 | O 78% | −0.29 | −1.22 | 0.37 | −0.38 |
| 44 | 6.95 | O 78% | 0.41 | −0.19 | 0.41 | 0.21 |
| 45 | 7.07 | O 81% | 0.91 | 0.49 | 0.52 | 0.64 |
| 46 | 7.13 | O 79% | 0.21 | −0.66 | 0.35 | −0.03 |
| 47 | 7.73 | Cu 76% | 0.42 | 1.36 | 0.16 | 0.65 |
| 48 | 8.39 | Cu 87% | 0.36 | 1.95 | 0.09 | 0.80 |
| 49 | 9.43 | O 77% | 0.51 | 1.30 | 0.45 | 0.75 |
| 50 | 10.10 | O 76% | 1.27 | 0.43 | 0.40 | 0.70 |
| 51 | 11.27 | O 73% | 1.02 | 0.61 | 0.25 | 0.63 |
| 52 | 11.48 | O 88% | 1.87 | 0.21 | 0.29 | 0.79 |
| 53 | 12.06 | O 59% | 0.51 | 1.08 | 0.25 | 0.61 |
| 54 | 12.31 | O 54% | 0.57 | 0.98 | 0.26 | 0.60 |
| 55 | 13.85 | O 52% | 0.98 | 0.05 | 0.16 | 0.40 |
| 56 | 14.09 | O 56% | 1.56 | 0.27 | 0.21 | 0.68 |
| 57 | 15.02 | O 87% | 0.61 | 3.02 | 0.03 | 1.22 |
| 58 | 15.72 | O 82% | 0.97 | 2.73 | 0.08 | 1.26 |
| 59 | 17.86 | O 57% | 0.57 | 2.76 | 0.03 | 1.12 |
| 60 | 18.01 | O 58% | 0.56 | 2.67 | 0.03 | 1.09 |
| 61 | 20.55 | O 93% | 0.84 | 0.09 | 0.16 | 0.36 |
| 62 | 20.67 | O 90% | 0.68 | 0.07 | 0.11 | 0.29 |
| 63 | 20.86 | B 82% | 0.02 | −0.12 | −0.13 | −0.07 |
| 64 | 20.87 | B 82% | 0.03 | −0.13 | −0.14 | −0.08 |
| 65 | 20.87 | B 82% | 0.03 | −0.13 | −0.14 | −0.08 |
| 66 | 20.88 | B 82% | 0.03 | −0.13 | −0.14 | −0.08 |
| 67 | 21.86 | O 79% | 0.86 | 0.01 | 0.15 | 0.34 |
| 68 | 21.97 | O 79% | 0.75 | −0.01 | 0.15 | 0.30 |
| 69 | 22.28 | O 96% | 0.36 | 2.27 | 0.07 | 0.90 |
| 70 | 23.02 | O 90% | 0.49 | 2.20 | 0.09 | 0.92 |
| 71 | 23.27 | O 89% | 0.32 | 2.22 | 0.06 | 0.87 |
| 72 | 23.66 | O 85% | 0.43 | 2.16 | 0.09 | 0.89 |
| 73 | 29.21 | O 98% | 0.32 | 0.32 | 0.12 | 0.25 |
| 74 | 29.52 | O 96% | 0.31 | 0.35 | 0.13 | 0.26 |
| 75 | 29.53 | O 97% | 0.31 | 0.40 | 0.11 | 0.28 |
| 76 | 29.92 | O 96% | 0.32 | 0.37 | 0.12 | 0.27 |
| 77 | 36.07 | B 69% | 0.52 | 1.06 | 0.13 | 0.57 |
| 78 | 36.96 | B 70% | 0.46 | 0.88 | 0.13 | 0.49 |
| 79 | 37.56 | B 69% | 0.56 | 1.06 | 0.13 | 0.58 |
| 80 | 38.29 | B 69% | 0.38 | 0.73 | 0.14 | 0.42 |
| 81 | 40.27 | B 72% | 0.42 | 0.37 | 0.15 | 0.32 |
| 82 | 40.79 | B 72% | 0.55 | 0.35 | 0.15 | 0.35 |
| 83 | 40.86 | B 72% | 0.42 | 0.32 | 0.16 | 0.30 |
| 84 | 42.42 | B 71% | 0.41 | 0.26 | 0.15 | 0.27 |

Over the whole mesh, with the branches numbered by frequency at each wave vector:

| Branch | Range (THz) | Mean γ | Its standard deviation | Heat capacity at 300 K (k) | Mostly |
| --- | --- | --- | --- | --- | --- |
| 1 | 0.20 to 1.13 | −3.66 | 2.83 | 0.998 | Cu 49% |
| 2 | 0.37 to 1.16 | −2.89 | 1.77 | 0.998 | Cu 46% |
| 3 | 0.58 to 1.23 | −2.85 | 1.59 | 0.997 | Cu 48% |
| 4 | 1.00 to 1.33 | −2.27 | 1.27 | 0.997 | Cu 46% |
| 5 | 1.06 to 1.44 | −2.23 | 1.17 | 0.996 | Cu 43% |
| 6 | 1.25 to 1.54 | −1.82 | 1.36 | 0.996 | Cu 42% |
| 7 | 1.33 to 1.69 | −1.23 | 1.42 | 0.995 | Rb 47% |
| 8 | 1.52 to 1.75 | −0.78 | 1.13 | 0.995 | Rb 52% |
| 9 | 1.58 to 2.01 | −1.12 | 1.56 | 0.993 | Cu 40% |
| 10 | 1.63 to 2.02 | −1.03 | 1.59 | 0.993 | Rb 39% |
| 11 | 1.69 to 2.11 | −1.60 | 1.62 | 0.992 | Rb 40% |
| 12 | 1.78 to 2.21 | −1.01 | 1.33 | 0.991 | Rb 44% |
| 13 | 1.94 to 2.28 | −0.74 | 1.11 | 0.991 | Rb 48% |
| 14 | 2.04 to 2.36 | −0.19 | 0.95 | 0.990 | Rb 55% |
| 15 | 2.15 to 2.48 | 0.11 | 0.92 | 0.989 | Rb 56% |
| 16 | 2.25 to 2.55 | −0.12 | 1.01 | 0.988 | Rb 58% |
| 17 | 2.39 to 3.09 | 0.74 | 0.48 | 0.985 | Rb 48% |
| 18 | 2.49 to 3.11 | 0.99 | 0.35 | 0.984 | Rb 50% |
| 19 | 2.67 to 3.13 | 0.91 | 0.37 | 0.982 | Cu 49% |
| 20 | 2.82 to 3.17 | 1.03 | 0.36 | 0.981 | Cu 47% |
| 21 | 2.89 to 3.26 | 0.83 | 0.32 | 0.980 | Cu 55% |
| 22 | 2.93 to 3.30 | 0.90 | 0.30 | 0.979 | Cu 52% |
| 23 | 3.08 to 3.40 | 0.99 | 0.19 | 0.977 | Cu 51% |
| 24 | 3.09 to 3.53 | 0.88 | 0.27 | 0.977 | Cu 50% |
| 25 | 3.35 to 3.78 | 0.95 | 0.33 | 0.974 | Cu 52% |
| 26 | 3.40 to 3.87 | 0.75 | 0.44 | 0.972 | Cu 61% |
| 27 | 3.59 to 3.92 | 0.44 | 0.44 | 0.970 | Cu 56% |
| 28 | 3.70 to 3.98 | 0.16 | 0.68 | 0.969 | Cu 54% |
| 29 | 3.74 to 4.01 | 0.44 | 0.68 | 0.968 | Cu 63% |
| 30 | 3.81 to 4.11 | 0.25 | 0.87 | 0.967 | Cu 65% |
| 31 | 3.90 to 4.24 | 0.36 | 0.58 | 0.965 | Cu 74% |
| 32 | 4.06 to 4.38 | 0.54 | 0.25 | 0.962 | Cu 80% |
| 33 | 4.28 to 4.79 | 0.56 | 0.23 | 0.958 | Cu 80% |
| 34 | 4.47 to 4.98 | 0.43 | 0.17 | 0.954 | Cu 77% |
| 35 | 4.74 to 5.16 | 0.53 | 0.45 | 0.950 | Cu 52% |
| 36 | 4.88 to 5.25 | 0.66 | 0.50 | 0.947 | O 54% |
| 37 | 4.91 to 5.43 | 0.82 | 0.48 | 0.945 | O 54% |
| 38 | 4.92 to 5.62 | 0.87 | 0.45 | 0.943 | O 62% |
| 39 | 5.13 to 5.68 | 0.38 | 0.43 | 0.940 | O 58% |
| 40 | 5.19 to 5.79 | 0.09 | 0.41 | 0.937 | O 64% |
| 41 | 6.08 to 6.55 | 0.25 | 0.19 | 0.919 | O 62% |
| 42 | 6.25 to 6.83 | 0.05 | 0.32 | 0.914 | O 64% |
| 43 | 6.35 to 7.11 | −0.18 | 0.25 | 0.908 | O 72% |
| 44 | 6.46 to 7.19 | 0.00 | 0.37 | 0.905 | O 67% |
| 45 | 6.80 to 7.48 | 0.20 | 0.49 | 0.898 | O 72% |
| 46 | 6.87 to 7.58 | 0.20 | 0.46 | 0.896 | O 77% |
| 47 | 7.03 to 7.93 | 0.67 | 0.07 | 0.889 | O 53% |
| 48 | 7.04 to 8.27 | 0.73 | 0.07 | 0.884 | Cu 52% |
| 49 | 9.42 to 10.63 | 0.66 | 0.04 | 0.812 | O 74% |
| 50 | 9.82 to 10.77 | 0.67 | 0.04 | 0.802 | O 74% |
| 51 | 10.88 to 11.32 | 0.60 | 0.07 | 0.774 | O 76% |
| 52 | 10.93 to 11.46 | 0.66 | 0.09 | 0.769 | O 80% |
| 53 | 12.07 to 12.42 | 0.76 | 0.12 | 0.733 | O 60% |
| 54 | 12.19 to 12.45 | 0.75 | 0.12 | 0.731 | O 57% |
| 55 | 13.58 to 14.05 | 0.48 | 0.07 | 0.678 | O 54% |
| 56 | 13.63 to 14.10 | 0.60 | 0.06 | 0.674 | O 57% |
| 57 | 14.97 to 16.37 | 1.17 | 0.04 | 0.607 | O 79% |
| 58 | 15.38 to 16.60 | 1.20 | 0.04 | 0.596 | O 79% |
| 59 | 16.88 to 17.88 | 1.10 | 0.01 | 0.543 | O 61% |
| 60 | 17.04 to 17.98 | 1.09 | 0.01 | 0.538 | O 62% |
| 61 | 20.41 to 21.00 | 0.30 | 0.12 | 0.430 | O 83% |
| 62 | 20.60 to 21.06 | 0.25 | 0.13 | 0.427 | O 77% |
| 63 | 20.87 to 21.36 | −0.02 | 0.11 | 0.417 | B 75% |
| 64 | 20.87 to 21.37 | −0.06 | 0.02 | 0.417 | B 81% |
| 65 | 20.87 to 21.41 | −0.01 | 0.11 | 0.416 | B 73% |
| 66 | 20.89 to 21.43 | 0.00 | 0.12 | 0.415 | B 70% |
| 67 | 21.32 to 21.87 | 0.33 | 0.11 | 0.402 | O 76% |
| 68 | 21.39 to 21.95 | 0.32 | 0.05 | 0.399 | O 80% |
| 69 | 22.25 to 22.94 | 0.85 | 0.02 | 0.372 | O 91% |
| 70 | 22.68 to 23.08 | 0.86 | 0.03 | 0.362 | O 89% |
| 71 | 23.11 to 23.52 | 0.91 | 0.02 | 0.351 | O 88% |
| 72 | 23.30 to 23.65 | 0.91 | 0.01 | 0.345 | O 86% |
| 73 | 29.12 to 29.47 | 0.26 | 0.00 | 0.206 | O 98% |
| 74 | 29.34 to 29.54 | 0.27 | 0.01 | 0.204 | O 97% |
| 75 | 29.47 to 29.70 | 0.27 | 0.01 | 0.201 | O 96% |
| 76 | 29.55 to 29.90 | 0.28 | 0.01 | 0.198 | O 96% |
| 77 | 35.79 to 37.04 | 0.55 | 0.01 | 0.101 | B 69% |
| 78 | 36.28 to 37.36 | 0.53 | 0.02 | 0.098 | B 69% |
| 79 | 36.72 to 37.88 | 0.51 | 0.03 | 0.093 | B 69% |
| 80 | 36.86 to 38.25 | 0.46 | 0.02 | 0.090 | B 69% |
| 81 | 39.91 to 40.79 | 0.34 | 0.01 | 0.066 | B 72% |
| 82 | 40.05 to 40.85 | 0.34 | 0.01 | 0.065 | B 72% |
| 83 | 40.57 to 42.00 | 0.31 | 0.01 | 0.061 | B 71% |
| 84 | 40.76 to 42.39 | 0.30 | 0.01 | 0.058 | B 71% |

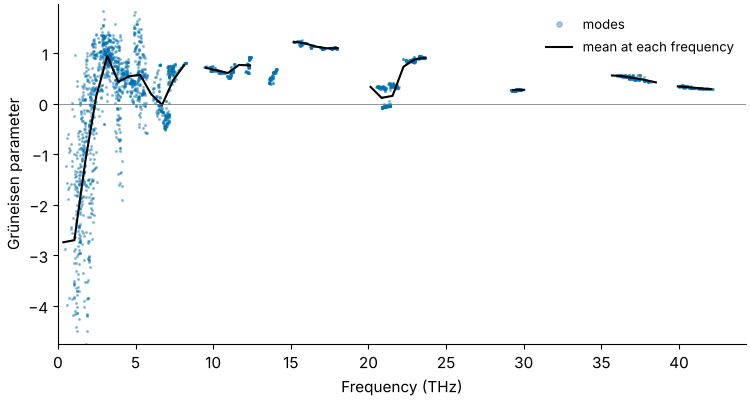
The volume Grüneisen parameters of 2,500 modes of S2 picked at random from the mesh, of which 20 lie outside the plot. A positive one softens as the crystal swells. Modes with a negative one hold 30.9% of the heat capacity at 300 K.

#### Expansion to first order

Warming at a fixed cell builds up a thermal pressure, positive in compression, whose slope with temperature is Σ c·γᵢ/V over the modes, where c is a mode's heat capacity. Letting the cell yield turns that into α = S·Σ c·γ/V. At 300 K, Cv = 2.1689 k per atom and V = 17.379 Å³ per atom, so Cv/V = 1.7231 MPa/K.

| Direction | γ, weighted by heat capacity | Thermal pressure's slope (MPa/K) | α (10⁻⁶/K) |
| --- | --- | --- | --- |
| xx | 0.056 | 0.096 | −2.84 |
| yy | −0.400 | −0.690 | −8.17 |
| zz | 0.449 | 0.773 | 42.49 |
| yz | 0.000 | 0.000 | 0.00 |
| xz | 0.000 | 0.000 | 0.00 |
| xy | 0.000 | 0.000 | 0.00 |

The first three add up to a volume coefficient of 31.5×10⁻⁶/K, and the shears are engineering strains. The tensor's principal values are −8.2, −2.8, 42.5×10⁻⁶/K. Zero-point motion alone swells the static cell by 0.74% in volume. The heat capacity at constant pressure adds T·V·α·C·α, which is 0.0144 k per atom at 300 K.

| T (K) | γ = αBV/Cv | α along a (10⁻⁶/K) | along b | along c | α volume | Volume over the static one (%) | Cp (J/(K mol of atoms)) |
| --- | --- | --- | --- | --- | --- | --- | --- |
| 30 | −0.151 | −5.01 | −4.14 | 6.84 | −2.31 | 0.734 | 3.464 |
| 40 | 0.085 | −5.71 | −5.46 | 13.06 | 1.89 | 0.734 | 5.074 |
| 50 | 0.216 | −5.91 | −6.46 | 18.57 | 6.20 | 0.738 | 6.500 |
| 75 | 0.356 | −5.75 | −8.04 | 28.32 | 14.53 | 0.765 | 9.240 |
| 100 | 0.402 | −5.36 | −8.82 | 33.93 | 19.75 | 0.808 | 11.123 |
| 125 | 0.419 | −4.94 | −9.15 | 37.21 | 23.12 | 0.862 | 12.521 |
| 150 | 0.423 | −4.53 | −9.22 | 39.19 | 25.44 | 0.923 | 13.648 |
| 200 | 0.417 | −3.83 | −8.99 | 41.22 | 28.40 | 1.058 | 15.466 |
| 250 | 0.406 | −3.28 | −8.58 | 42.08 | 30.22 | 1.205 | 16.934 |
| 300 | 0.395 | −2.84 | −8.17 | 42.49 | 31.48 | 1.359 | 18.153 |
| 350 | 0.385 | −2.50 | −7.79 | 42.69 | 32.40 | 1.519 | 19.172 |
| 400 | 0.377 | −2.21 | −7.47 | 42.80 | 33.11 | 1.683 | 20.023 |
| 450 | 0.370 | −1.98 | −7.21 | 42.87 | 33.68 | 1.850 | 20.734 |
| 500 | 0.365 | −1.79 | −6.98 | 42.91 | 34.13 | 2.019 | 21.331 |
| 600 | 0.357 | −1.49 | −6.65 | 42.95 | 34.81 | 2.364 | 22.256 |
| 700 | 0.352 | −1.28 | −6.41 | 42.97 | 35.27 | 2.715 | 22.925 |

Under 30 K the mesh is too coarse for the few modes that count. By 800 K the strain from warming has passed 1.7% in the mean or 3% in one direction, and a theory of first order gives no value.

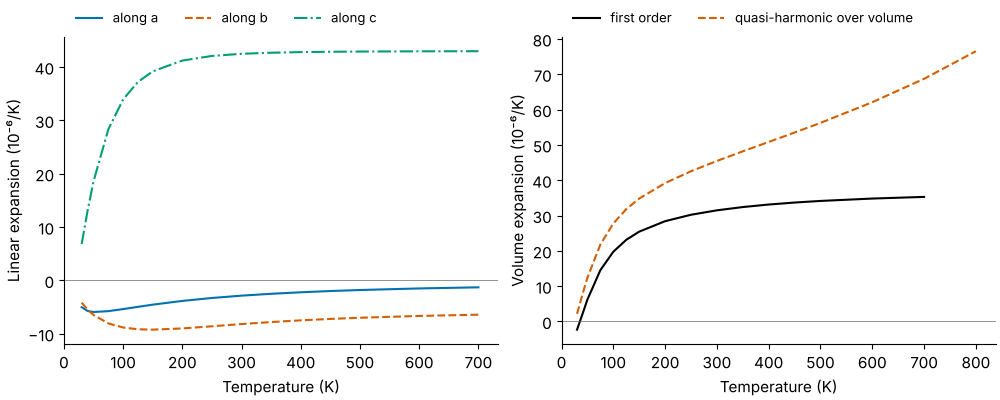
The coefficients of thermal expansion of S2, along the conventional cell's axes to first order (left) and of its volume (right). The first-order curves end before the strain from warming passes 1.7% in the mean or 3% in one direction. The quasi-harmonic curve ends where its least free energy leaves the volumes in the fit, or at 1,000 K.

#### The quasi-harmonic approximation over volume

At each of these volumes the cell's shape and the atoms were relaxed in the static potential, and the phonons were calculated again. Energies are in meV per atom, the static one being measured from the static minimum.

| Change (%) | Volume (Å³/atom) | Static energy | Static pressure (GPa) | Lowest mode (THz) | Mean (THz) | Phonons' free energy at 0 K | 300 K | 600 K | 900 K | In the fit |
| --- | --- | --- | --- | --- | --- | --- | --- | --- | --- | --- |
| −3.5 | 16.771 | 1.48 | 0.786 | 0.11i | 12.368 | 76.73 | 33.07 | −71.22 | −210.59 | no |
| −2.0 | 17.031 | 0.48 | 0.445 | 0.21 | 12.322 | 76.44 | 32.35 | −72.55 | −212.55 | yes |
| −1.0 | 17.205 | 0.12 | 0.219 | 0.21 | 12.294 | 76.26 | 32.01 | −73.15 | −213.42 | yes |
| 0.0 | 17.379 | 0.00 | 0.000 | 0.20 | 12.266 | 76.09 | 31.72 | −73.65 | −214.15 | yes |
| 1.0 | 17.553 | 0.12 | −0.214 | 0.20 | 12.237 | 75.91 | 31.32 | −74.37 | −215.19 | yes |
| 2.0 | 17.726 | 0.46 | −0.416 | 0.20 | 12.208 | 75.73 | 30.94 | −75.05 | −216.20 | yes |
| 3.5 | 17.987 | 1.37 | −0.704 | 0.20 | 12.165 | 75.47 | 30.37 | −76.06 | −217.66 | yes |
| 5.0 | 18.248 | 2.74 | −0.981 | 0.21 | 12.124 | 75.21 | 29.74 | −77.21 | −219.36 | yes |
| 7.0 | 18.595 | 5.24 | −1.328 | 0.21 | 12.079 | 74.93 | 29.44 | −77.65 | −219.96 | no |
| 9.5 | 19.030 | 9.39 | −1.722 | 0.20 | 11.994 | 74.41 | 27.84 | −80.64 | −224.38 | no |

Modes that are imaginary or under 0.1 THz are left out of the sums, and take their entropy with them. So the fit uses the longest run of volumes round the static one in which a real lowest mode keeps a third of its frequency, the share that is left out changes by under 0.05%, the cell relaxed, and the results lie on smooth curves.

The static energy is fitted by a third-order Birch–Murnaghan curve, which gives the calculated pressures within 0.01 GPa, and the phonons' free energy by a parabola, which misses it at 300 K by at most 0.034 meV per atom. Their sum F is least at the equilibrium volume. There B = V·∂²F/∂V², α = (∂s/∂V)/B with s the entropy, and Cp = Cv + T·V·B·α².

| T (K) | Volume (Å³/atom) | B (GPa) | α volume (10⁻⁶/K) | The same to first order | Cp (J/(K mol of atoms)) |
| --- | --- | --- | --- | --- | --- |
| 0 | 17.5118 | 21.1 | 0.0 | 0.0 | 0.000 |
| 50 | 17.5139 | 20.9 | 12.4 | 6.2 | 6.537 |
| 75 | 17.5218 | 20.7 | 21.8 | 14.5 | 9.270 |
| 100 | 17.5328 | 20.5 | 27.7 | 19.7 | 11.145 |
| 125 | 17.5458 | 20.4 | 31.8 | 23.1 | 12.536 |
| 150 | 17.5604 | 20.2 | 34.8 | 25.4 | 13.660 |
| 200 | 17.5930 | 19.8 | 39.2 | 28.4 | 15.477 |
| 250 | 17.6292 | 19.4 | 42.5 | 30.2 | 16.951 |
| 300 | 17.6678 | 19.0 | 45.5 | 31.5 | 18.182 |
| 350 | 17.7092 | 18.6 | 48.2 | 32.4 | 19.217 |
| 400 | 17.7533 | 18.2 | 50.8 | 33.1 | 20.089 |
| 450 | 17.7995 | 17.7 | 53.5 | 33.7 | 20.825 |
| 500 | 17.8484 | 17.3 | 56.2 | 34.1 | 21.452 |
| 600 | 17.9543 | 16.4 | 62.1 | 34.8 | 22.454 |
| 700 | 18.0720 | 15.5 | 68.7 | 35.3 | 23.229 |
| 800 | 18.2034 | 14.5 | 76.5 | none | 23.872 |

By 900 K the least free energy has left the volumes in the fit, and no value is given.

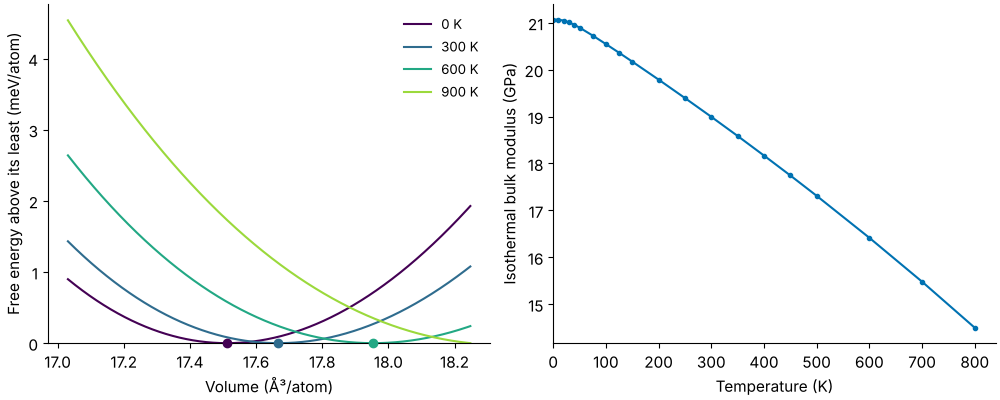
The fitted quasi-harmonic free energy of S2 against volume, each curve measured from its own lowest value, with a dot on each minimum that lies inside the range (left). The bulk modulus is the curvature at the minimum (right).

#### Error bars

The first-order calculation was repeated with a supercell of 168 atoms, a mesh of 12×4×4 and strains of ±1.0%. Its lowest mode is 0.27 THz. At 300 K the two runs give the following.

| Run | α along a (10⁻⁶/K) | along b | along c | α volume | γ = αBV/Cv | Static B (GPa) | Cp (J/(K mol of atoms)) | Entropy (J/(K mol of atoms)) |
| --- | --- | --- | --- | --- | --- | --- | --- | --- |
| Main | −2.84 | −8.17 | 42.49 | 31.48 | 0.39 | 21.60 | 18.15 | 26.33 |
| Repeated | −2.57 | −6.61 | 45.47 | 36.29 | 0.45 | 21.55 | 18.16 | 26.37 |

The fit over volume was repeated without an outer volume.

| Fit | B (GPa) | α volume (10⁻⁶/K) |
| --- | --- | --- |
| All volumes | 19.00 | 45.45 |
| Without the smallest | 19.00 | 45.38 |
| Without the largest | 19.02 | 45.20 |

| Value | Source | Arithmetic | Change |
| --- | --- | --- | --- |
| Volume expansion, first order (10⁻⁶/K) | supercell, mesh and strain | 36.29 − 31.48 | 4.81 |
| Volume expansion, first order (10⁻⁶/K) | the two theories | 45.45 − 31.48 | 13.97 |
| Volume expansion, quasi-harmonic over volume (10⁻⁶/K) | the two theories | 31.48 − 45.45 | −13.97 |
| Volume expansion, quasi-harmonic over volume (10⁻⁶/K) | the fit's range | 45.20 − 45.45 | −0.25 |
| Grüneisen parameter, αBV/Cv | supercell, mesh and strain | 0.45 − 0.39 | 0.06 |
| Grüneisen parameter, αBV/Cv | the two theories | 13.97 × 0.0125, which is BV/Cv in 10⁶ K | 0.17 |
| Cp (J/(K mol of atoms)) | supercell, mesh and strain | 18.16 − 18.15 | 0.01 |
| Cp (J/(K mol of atoms)) | the expansion's bar | 2 × 14.77/53.50 × 0.12, which is Cp − Cv; 53.50 is the sum of the principal expansions without their signs | 0.07 |
| Vibrational entropy (J/(K mol of atoms)) | supercell, mesh and strain | 26.37 − 26.33 | 0.04 |
| Static bulk modulus (GPa) | supercell, mesh and strain | 21.55 − 21.60 | −0.05 |
| Bulk modulus, quasi-harmonic over volume (GPa) | the fit's range | 19.02 − 19.00 | 0.02 |

A value's bar is the root of the sum of the squares of its changes, and at least one in the last place that is printed.

### The polymorph's values

| At 300 K | Value | Error bar | The bar covers |
| --- | --- | --- | --- |
| Volume expansion, first order (10⁻⁶/K) | 31.5 | ±14.8 | supercell, mesh and strain; the two theories |
| Volume expansion, quasi-harmonic over volume (10⁻⁶/K) | 45.5 | ±14.0 | the two theories; the fit's range |
| Grüneisen parameter, αBV/Cv | 0.39 | ±0.18 | supercell, mesh and strain; the two theories |
| Cp (J/(K mol of atoms)) | 18.15 | ±0.07 | supercell, mesh and strain; the expansion's bar |
| Vibrational entropy (J/(K mol of atoms)) | 26.33 | ±0.04 | supercell, mesh and strain |
| Static bulk modulus (GPa) | 21.6 | ±0.1 | supercell, mesh and strain |
| Bulk modulus, quasi-harmonic over volume (GPa) | 19.0 | ±0.1 | the fit's range |
| Cp (J/(g K)) | 0.468 | ±0.002 | supercell, mesh and strain; the expansion's bar |
| Debye temperature of the hot limit, from the mean square frequency (K) | 1056 | not calculated | nothing |

The linear expansion of S2 at 300 K, to first order and in 10⁻⁶/K, is:

| Run | Along a | Along b | Along c | Least principal value | Middle | Greatest |
| --- | --- | --- | --- | --- | --- | --- |
| Main | −2.8 | −8.2 | 42.5 | −8.2 | −2.8 | 42.5 |
| Repeated with other settings | −2.6 | −6.6 | 45.5 | −6.6 | −2.6 | 45.5 |

As a test, six supercells were drawn from the harmonic phonons' own distribution of displacements, with zero-point motion. This is the rms force that the harmonic constants miss in them, as a share of the whole, at the first of 100, 300 and 600 K where it passes 40%. A large share need not shift an element's mean frequency much.

| T (K) | All atoms of S2 | B | O | Cu | Rb |
| --- | --- | --- | --- | --- | --- |
| 600 | 41% | 29% | 47% | 36% | 44% |

No bar covers anharmonicity beyond the quasi-harmonic level or the functional's error. With the force constants interpolated between the supercell's own wave vectors, S2 has imaginary modes down to 0.20i THz, which are left out of any sum that meets them. At q = (0, 0, 1/8) in the conventional cell's reciprocal axes, interpolation gives 0.15i THz, and a supercell that holds that wave vector gives 0.36 THz. So that mode is an artefact of the interpolation. In S2 41% of the rms force at 600 K isn't harmonic, so its values at that temperature and above are rough. No separate long-range electric term is added to the phonons, so the splitting of longitudinal from transverse optical modes is missing at Γ and rough near it. Values above room temperature assume that the phase survives.

## Inelastic neutron scattering of polymorph S2

The phonons here are calculated in the learned interatomic potential that was used for the structure search.

A neutron that creates a phonon loses that phonon's energy, so the scattering at each momentum transfer Q maps the spectrum. For one mode of angular frequency ω and eigenvector e, the strength is |Σ b·exp(−Q·U·Q/2)·(Q·e)/√m|²·(n + 1)·ħ/(2ω). Σ runs over the primitive cell's N atoms, b is the natural element's coherent scattering length in pymatgen's table, U the atom's mean square displacement, m its mass and n the mode's occupation. The dynamical matrix is taken at Q with the atoms' positions in its phases, so e already holds the phase factor through which the atoms interfere. S(Q, E) is the sum of the strengths in an energy bin, averaged over the directions of Q, and divided by N and by the bin's width. Modes under 0.1 THz are left out.

### Polymorph S2

The phonons are the learned potential's, from a supercell of 336 atoms. In each of 40 shells of Q, 0.25 1/Å thick, 100 vectors were drawn at random. The table gives S(Q, E) in thousandths of fm² per meV and atom, averaged over ranges of Q in 1/Å. Empty rows are skipped. Below the optical modes the scattering comes from few of the vectors, and is the least sure. Warming fills the low modes, but its thermal factor also weakens every one-phonon line, so the warm spectrum can lie under the cold one at high energies.

| Energy (meV) | 20 K, Q 0 to 2 | 20 K, Q 2 to 4 | 20 K, Q 4 to 6 | 20 K, Q 6 to 8 | 20 K, Q 8 to 10 | 300 K, Q 2 to 10 |
| --- | --- | --- | --- | --- | --- | --- |
| 0.0 to 2.6 | 5.8 | 50.1 | 62.1 | 117.3 | 157.7 | 476.3 |
| 2.6 to 5.2 | 15.3 | 91.4 | 253.8 | 428.9 | 618.2 | 774.8 |
| 5.2 to 7.8 | 12.6 | 81.6 | 234.2 | 379.1 | 542.5 | 513.7 |
| 7.8 to 10.4 | 7.3 | 55.9 | 151.4 | 244.0 | 374.0 | 259.5 |
| 10.4 to 13.0 | 5.1 | 29.2 | 89.2 | 152.0 | 213.0 | 128.3 |
| 13.0 to 15.6 | 6.1 | 34.4 | 88.5 | 167.9 | 242.4 | 126.0 |
| 15.6 to 18.2 | 5.2 | 30.1 | 79.2 | 138.8 | 206.2 | 102.0 |
| 18.2 to 20.8 | 2.5 | 17.4 | 49.1 | 83.4 | 119.9 | 58.7 |
| 20.8 to 23.4 | 4.5 | 28.9 | 64.7 | 120.0 | 166.0 | 62.4 |
| 23.4 to 26.0 | 0.5 | 5.3 | 12.0 | 23.7 | 33.3 | 11.2 |
| 26.0 to 28.7 | 1.9 | 15.8 | 37.1 | 66.2 | 84.3 | 27.6 |
| 28.7 to 31.3 | 2.1 | 20.4 | 46.1 | 86.9 | 120.7 | 34.7 |
| 31.3 to 33.9 | 0.3 | 2.1 | 6.9 | 12.2 | 15.5 | 6.2 |
| 33.9 to 36.5 | 0.0 | 0.5 | 1.0 | 1.8 | 3.0 | 1.1 |
| 36.5 to 39.1 | 0.0 | 0.2 | 0.5 | 0.8 | 1.4 | 0.5 |
| 39.1 to 41.7 | 0.5 | 2.2 | 9.3 | 12.8 | 25.9 | 8.1 |
| 41.7 to 44.3 | 0.7 | 2.9 | 14.1 | 16.2 | 27.9 | 10.0 |
| 44.3 to 46.9 | 1.0 | 5.2 | 20.3 | 29.4 | 42.7 | 15.5 |
| 46.9 to 49.5 | 0.1 | 0.7 | 1.7 | 3.4 | 6.5 | 1.8 |
| 49.5 to 52.1 | 1.1 | 4.8 | 16.4 | 25.7 | 42.9 | 13.4 |
| 54.7 to 57.3 | 0.6 | 2.4 | 10.4 | 15.1 | 20.8 | 7.3 |
| 57.3 to 59.9 | 0.3 | 1.8 | 5.4 | 7.5 | 16.6 | 4.4 |
| 59.9 to 62.5 | 0.1 | 0.3 | 0.9 | 1.6 | 2.0 | 0.7 |
| 62.5 to 65.1 | 0.3 | 2.0 | 6.7 | 9.2 | 16.5 | 4.7 |
| 65.1 to 67.7 | 0.3 | 1.5 | 3.9 | 8.0 | 13.6 | 3.6 |
| 67.7 to 70.3 | 0.2 | 1.5 | 4.6 | 5.9 | 9.7 | 3.0 |
| 70.3 to 72.9 | 0.3 | 1.4 | 4.6 | 6.9 | 12.3 | 3.3 |
| 72.9 to 75.5 | 0.4 | 1.7 | 6.6 | 7.1 | 12.4 | 3.8 |
| 83.4 to 86.0 | 0.3 | 1.7 | 6.8 | 9.9 | 14.6 | 4.3 |
| 86.0 to 88.6 | 0.9 | 10.7 | 33.0 | 54.0 | 76.7 | 20.6 |
| 88.6 to 91.2 | 0.5 | 2.5 | 8.6 | 13.4 | 23.2 | 6.0 |
| 91.2 to 93.8 | 0.2 | 0.9 | 3.9 | 5.3 | 8.8 | 2.3 |
| 93.8 to 96.4 | 0.7 | 2.9 | 9.6 | 15.7 | 21.7 | 6.2 |
| 96.4 to 99.0 | 0.4 | 2.4 | 6.4 | 11.5 | 16.0 | 4.5 |
| 119.8 to 122.4 | 1.2 | 3.4 | 11.4 | 20.3 | 26.1 | 7.9 |
| 122.4 to 125.0 | 0.4 | 1.6 | 4.2 | 8.2 | 10.3 | 3.2 |
| 145.9 to 148.5 | 0.0 | 0.1 | 0.1 | 0.3 | 0.4 | 0.1 |
| 148.5 to 151.1 | 0.2 | 1.9 | 2.6 | 6.1 | 8.5 | 2.8 |
| 151.1 to 153.7 | 0.3 | 3.6 | 4.1 | 12.0 | 14.2 | 5.0 |
| 153.7 to 156.3 | 0.2 | 2.3 | 2.6 | 6.5 | 9.9 | 3.1 |
| 156.3 to 158.9 | 0.1 | 0.6 | 0.8 | 2.0 | 2.4 | 0.9 |
| 164.1 to 166.7 | 0.2 | 1.9 | 2.3 | 7.0 | 8.3 | 2.9 |
| 166.7 to 169.3 | 0.3 | 3.7 | 4.2 | 10.5 | 15.8 | 5.0 |
| 169.3 to 171.9 | 0.1 | 1.3 | 1.6 | 4.1 | 6.1 | 1.9 |
| 171.9 to 174.5 | 0.1 | 1.0 | 1.3 | 2.8 | 3.6 | 1.3 |
| 174.5 to 177.1 | 0.0 | 0.1 | 0.3 | 0.5 | 0.8 | 0.2 |

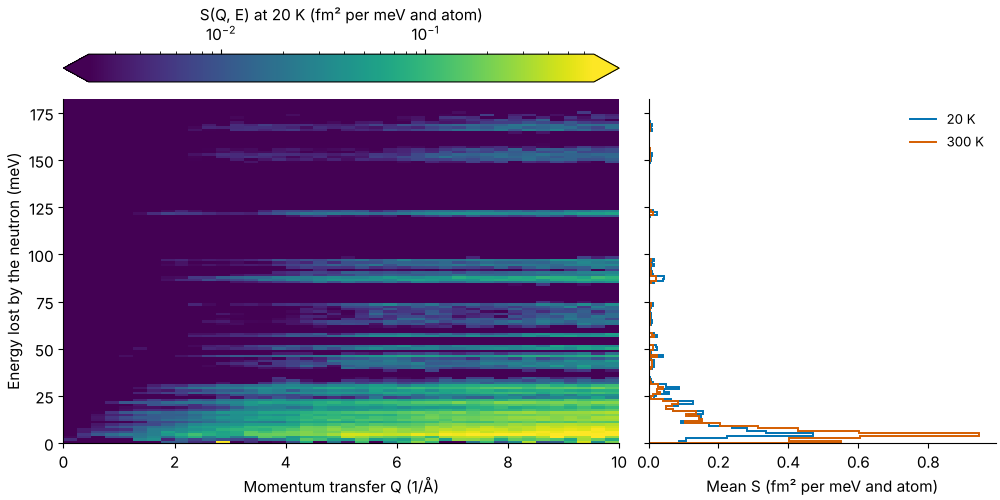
The coherent one-phonon scattering by a powder of S2 at 20 K (left, on a logarithmic scale), and its mean over Q from 2 to 10 1/Å at two temperatures (right). The speckle comes from sampling 100 vectors in each shell of Q.

These are the peaks of the mean spectrum at 20 K. A peak is a bin, 1.30 meV wide, that stands over three combined standard errors above the dip between it and any higher one. The search starts after the first bin that lies wholly above 0.1 THz, and at most the ten highest are listed.

| Energy (meV) | THz | S (fm² per meV and atom) | Standard error of S over ten batches of directions |
| --- | --- | --- | --- |
| 4.6 | 1.10 | 0.4705 | ±0.0136 |
| 13.7 | 3.31 | 0.1495 | ±0.0038 |
| 16.3 | 3.94 | 0.1563 | ±0.0024 |
| 21.5 | 5.20 | 0.1259 | ±0.0052 |
| 26.7 | 6.46 | 0.0576 | ±0.0019 |
| 29.3 | 7.09 | 0.0873 | ±0.0026 |
| 46.2 | 11.18 | 0.0406 | ±0.0010 |
| 56.7 | 13.70 | 0.0243 | ±0.0007 |
| 87.9 | 21.26 | 0.0449 | ±0.0018 |
| 121.8 | 29.45 | 0.0252 | ±0.0008 |

### Limits

As a test, six supercells were drawn from the harmonic phonons' own distribution of displacements, with zero-point motion. This is the rms force that the harmonic constants miss in them, as a share of the whole, at the first of 100, 300 and 600 K where it passes 40%. A large share need not shift an element's mean frequency much.

| T (K) | All atoms of S2 | B | O | Cu | Rb |
| --- | --- | --- | --- | --- | --- |
| 600 | 41% | 29% | 47% | 36% | 44% |

The bars cover the sampling alone. Incoherent scattering, absorption, scattering by several phonons and the modes' widths are left out, as is which Q and E an instrument can reach. With the force constants interpolated between the supercell's own wave vectors, S2 has imaginary modes down to 0.20i THz, which are left out of any sum that meets them. At q = (0, 0, 1/8) in the conventional cell's reciprocal axes, interpolation gives 0.15i THz, and a supercell that holds that wave vector gives 0.36 THz. So that mode is an artefact of the interpolation. In S2 41% of the rms force at 600 K isn't harmonic, so its values at that temperature and above are rough. No separate long-range electric term is added to the phonons, so the splitting of longitudinal from transverse optical modes is missing at Γ and rough near it. Neutrons are strongly absorbed by natural B, and that absorption is left out.

Further known sources of error: the cell's limited size.

## Powder patterns and thermal motion of polymorph S2

DFT here is VASP in r²SCAN+rVV10.

The phonons here are calculated in the learned interatomic potential that was used for the structure search.

A powder pattern is how a laboratory would recognise the phase. The lines' places follow from the cell by Bragg's law, λ = 2d sin θ, and their strengths from the structure factor F = Σ f·exp(−2π² g·U·g)·exp(2πi g·r), summed over the atoms. Here g is the reciprocal vector of length 1/d, r an atom's place, U its tensor of mean square displacements, and f its scattering strength. For X-rays f starts at the atomic number and falls with sin θ/λ, and for neutrons it's a fixed length, which doesn't grow with the atomic number. Both come from standard tables for neutral, natural atoms. The wavelength is set to λ = 1.5406 Å (copper Kα₁) throughout.

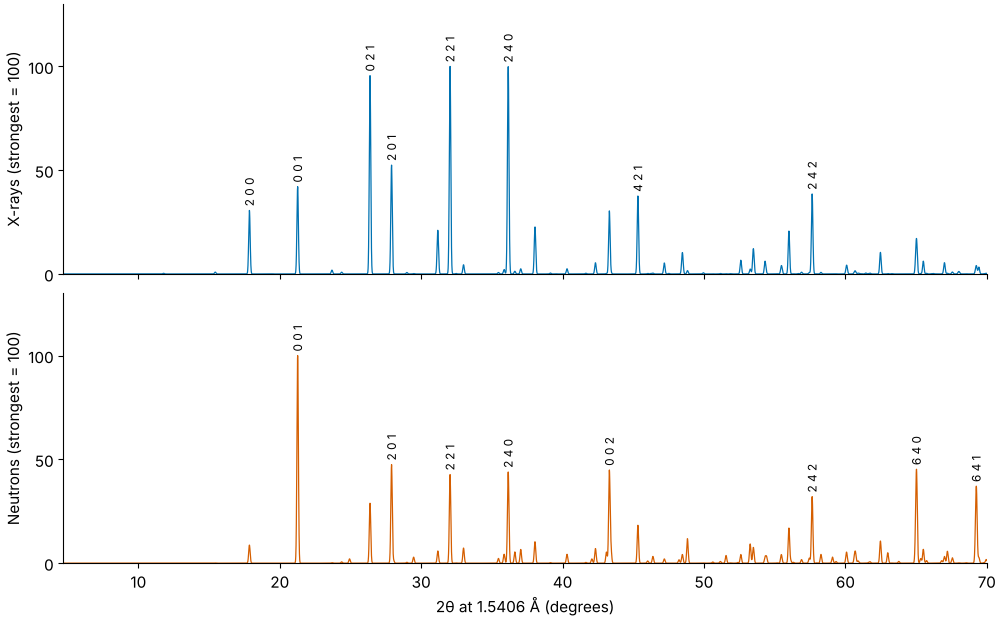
The calculated powder pattern of S2, for X-rays (top) and neutrons (bottom). Lines are given a full width of 0.12°, and some strong peaks are labelled, in the conventional cell of S2, by the reflection that adds the most at their top.

### Polymorph S2

DFT's static cell, in Pbam, has a = 9.915, b = 11.477 and c = 4.122 Å, with α = 90.0°, β = 90.0° and γ = 90.0°. The thermal strain comes from the learned potential's phonons in twelve strained cells. To first order it is the elastic compliance times Σ E·γ/V, where E is a mode's energy with its zero-point part, γ its Grüneisen tensor and V the volume. At 300 K that gives 0.10%, −0.04% and 1.30% along a, b and c. The cell then has a = 9.925, b = 11.472 and c = 4.175 Å, with α = 90.0°, β = 90.0° and γ = 90.0°, which is 1.4% larger in volume. The fractional coordinates are left as DFT's.

#### Thermal motion

An atom of mass m has U = Σ E·e·e*/(m·ω²), averaged over the mesh's wave vectors and summed over the branches, where E is a mode's energy with its zero-point part and e the atom's part of its eigenvector. These come from the learned potential's harmonic phonons, on a mesh of 16×6×6. A finite mesh misses a little of the longest waves' motion. At 300 K the distinct sites have the following, in Å², with B = 8π²U for the mean.

| Element and Wyckoff letter | x | y | z | Least U | Middle | Greatest | Mean U | B |
| --- | --- | --- | --- | --- | --- | --- | --- | --- |
| B h | 0.2559 | 0.8676 | 0.5000 | 0.0092 | 0.0098 | 0.0262 | 0.0151 | 1.19 |
| O h | 0.1080 | 0.3735 | 0.5000 | 0.0095 | 0.0141 | 0.0373 | 0.0203 | 1.60 |
| O h | 0.3211 | 0.4708 | 0.5000 | 0.0091 | 0.0117 | 0.0732 | 0.0314 | 2.48 |
| O h | 0.6864 | 0.7348 | 0.5000 | 0.0088 | 0.0141 | 0.0394 | 0.0208 | 1.64 |
| Cu b | 0.5000 | 0.5000 | 0.5000 | 0.0094 | 0.0121 | 0.0415 | 0.0210 | 1.66 |
| Cu d | 0.0000 | 0.5000 | 0.5000 | 0.0098 | 0.0145 | 0.0326 | 0.0190 | 1.50 |
| Cu h | 0.2531 | 0.1170 | 0.5000 | 0.0089 | 0.0140 | 0.0379 | 0.0203 | 1.60 |
| Rb g | 0.5064 | 0.2615 | 0.0000 | 0.0213 | 0.0223 | 0.0291 | 0.0242 | 1.91 |

| T (K) | Mean U of B | Mean U of O | Mean U of Cu | Mean U of Rb |
| --- | --- | --- | --- | --- |
| 0 | 0.0033 | 0.0046 | 0.0027 | 0.0029 |
| 100 | 0.0064 | 0.0095 | 0.0072 | 0.0085 |
| 200 | 0.0107 | 0.0166 | 0.0136 | 0.0163 |
| 300 | 0.0151 | 0.0241 | 0.0201 | 0.0242 |
| 400 | 0.0196 | 0.0318 | 0.0267 | 0.0322 |
| 600 | 0.0288 | 0.0472 | 0.0399 | 0.0482 |
| 900 | 0.0427 | 0.0705 | 0.0598 | 0.0723 |

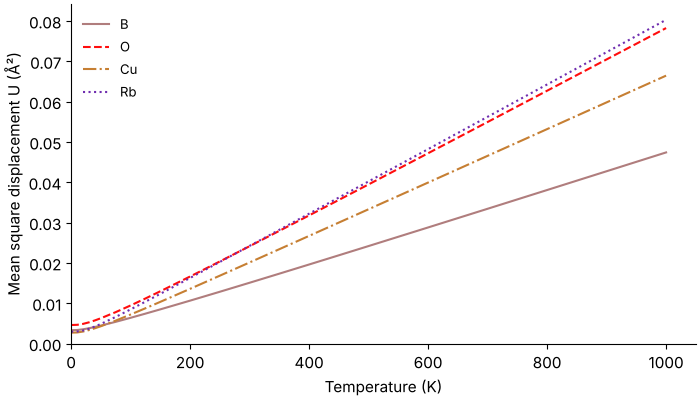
The harmonic mean square displacement along one direction in S2, averaged over directions and over each element's atoms. What remains at 0 K is zero-point motion.

#### The strongest X-ray line, worked through

For 2 2 1, d = 2.7911 Å, so 2θ = 32.04° and sin θ/λ = 0.1791 per Å. Each element's sum is over its atoms in the calculated cell of 28, and holds their phases and thermal factors.

| Element | f (electrons) | Sum, real part | Imaginary part |
| --- | --- | --- | --- |
| B | 2.93 | −0.353 | 0.000 |
| O | 5.98 | −0.437 | 0.000 |
| Cu | 24.30 | −3.397 | 0.000 |
| Rb | 30.34 | −3.717 | 0.000 |

Adding f times each sum gives |F| = 199.0 electrons. The line's strength is |F|² times the number of equivalent reflections, 8, times the Lorentz and polarisation factor (1 + cos²2θ)/(sin²θ·cos θ) = 23.5. Neutrons have the same form without the factor 1 + cos²2θ.

#### Lines

From 2θ = 3.1° to 70°, 81 distinct reflections reach 1% of the strongest for X-rays or for neutrons. Reflections that overlap are listed apart.

| h k l | d (Å) | 2θ (°) | Equivalents | X-ray F (electrons) | X-ray strength (strongest = 100) | Neutron F (fm) | Neutron strength (strongest = 100) |
| --- | --- | --- | --- | --- | --- | --- | --- |
| 1 2 0 | 4.9663 | 17.85 | 4 | 59.7 | 15.4 | 16.1 | 5.3 |
| 2 0 0 | 4.9623 | 17.86 | 2 | 84.9 | 15.5 | 18.7 | 3.5 |
| 0 0 1 | 4.1751 | 21.26 | 2 | 167.3 | 42.0 | 117.9 | 100.0 |
| 2 2 0 | 3.7529 | 23.69 | 4 | 27.7 | 1.8 | 4.4 | 0.2 |
| 1 3 0 | 3.5683 | 24.93 | 4 | 3.1 | 0.0 | 13.9 | 2.1 |
| 0 2 1 | 3.3756 | 26.38 | 4 | 223.5 | 95.5 | 55.1 | 28.9 |
| 1 2 1 | 3.1958 | 27.90 | 8 | 54.9 | 10.2 | 15.8 | 4.3 |
| 2 0 1 | 3.1948 | 27.90 | 4 | 157.9 | 42.4 | 71.2 | 43.2 |
| 3 1 0 | 3.1787 | 28.05 | 4 | 4.6 | 0.0 | 11.9 | 1.2 |
| 2 3 0 | 3.0290 | 29.47 | 4 | 11.5 | 0.2 | 19.4 | 2.9 |
| 0 4 0 | 2.8680 | 31.16 | 2 | 115.5 | 8.9 | 20.9 | 1.5 |
| 3 2 0 | 2.8657 | 31.19 | 4 | 97.5 | 12.7 | 25.5 | 4.5 |
| 2 2 1 | 2.7911 | 32.04 | 8 | 199.0 | 100.0 | 57.0 | 42.7 |
| 1 3 1 | 2.7126 | 32.99 | 8 | 43.2 | 4.4 | 24.2 | 7.3 |
| 3 1 1 | 2.5291 | 35.46 | 8 | 18.5 | 0.7 | 14.4 | 2.3 |
| 3 3 0 | 2.5019 | 35.86 | 4 | 46.4 | 2.1 | 28.3 | 4.3 |
| 2 4 0 | 2.4831 | 36.14 | 4 | 263.9 | 67.7 | 74.3 | 29.0 |
| 4 0 0 | 2.4811 | 36.17 | 2 | 272.9 | 36.1 | 79.6 | 16.7 |
| 2 3 1 | 2.4517 | 36.62 | 8 | 26.2 | 1.3 | 22.9 | 5.4 |
| 4 1 0 | 2.4251 | 37.04 | 4 | 51.9 | 2.5 | 36.2 | 6.6 |
| 0 4 1 | 2.3640 | 38.03 | 4 | 96.5 | 8.1 | 30.1 | 4.4 |
| 3 2 1 | 2.3627 | 38.05 | 8 | 93.1 | 15.0 | 25.4 | 6.2 |
| 1 5 0 | 2.2355 | 40.31 | 4 | 57.3 | 2.5 | 31.4 | 4.3 |
| 3 3 1 | 2.1461 | 42.07 | 8 | 1.2 | 0.0 | 15.9 | 2.0 |
| 2 4 1 | 2.1342 | 42.31 | 8 | 51.9 | 3.7 | 23.7 | 4.4 |
| 4 0 1 | 2.1329 | 42.34 | 4 | 52.0 | 1.8 | 26.6 | 2.8 |
| 4 1 1 | 2.0970 | 43.10 | 8 | 14.1 | 0.3 | 26.4 | 5.3 |
| 0 0 2 | 2.0876 | 43.31 | 2 | 305.4 | 30.3 | 152.4 | 44.2 |
| 2 5 0 | 2.0826 | 43.42 | 4 | 29.0 | 0.5 | 42.5 | 6.8 |
| 4 2 1 | 1.9992 | 45.33 | 8 | 178.8 | 37.5 | 50.9 | 18.2 |
| 1 5 1 | 1.9708 | 46.02 | 8 | 15.2 | 0.3 | 12.4 | 1.1 |
| 5 1 0 | 1.9559 | 46.39 | 4 | 27.3 | 0.4 | 31.0 | 3.2 |
| 1 2 2 | 1.9245 | 47.19 | 8 | 47.3 | 2.4 | 13.6 | 1.2 |
| 2 0 2 | 1.9242 | 47.20 | 4 | 72.1 | 2.8 | 12.9 | 0.5 |
| 3 5 0 | 1.8854 | 48.23 | 4 | 5.3 | 0.0 | 22.8 | 1.6 |
| 1 6 0 | 1.8775 | 48.44 | 4 | 78.4 | 3.1 | 23.2 | 1.7 |
| 4 4 0 | 1.8764 | 48.47 | 4 | 93.6 | 4.4 | 20.4 | 1.3 |
| 5 2 0 | 1.8758 | 48.49 | 4 | 82.9 | 3.5 | 21.9 | 1.5 |
| 2 5 1 | 1.8636 | 48.83 | 8 | 37.6 | 1.4 | 43.7 | 11.8 |
| 5 1 1 | 1.7712 | 51.56 | 8 | 10.9 | 0.1 | 25.5 | 3.7 |
| 0 6 1 | 1.7384 | 52.60 | 4 | 125.9 | 6.6 | 39.0 | 4.2 |
| 2 3 2 | 1.7189 | 53.25 | 8 | 5.4 | 0.0 | 17.3 | 1.6 |
| 3 5 1 | 1.7183 | 53.27 | 8 | 53.6 | 2.3 | 38.0 | 7.7 |
| 1 6 1 | 1.7123 | 53.47 | 8 | 74.7 | 4.5 | 22.4 | 2.7 |
| 4 4 1 | 1.7115 | 53.50 | 8 | 75.8 | 4.6 | 25.6 | 3.5 |
| 5 2 1 | 1.7110 | 53.51 | 8 | 68.9 | 3.8 | 18.7 | 1.9 |
| 0 4 2 | 1.6878 | 54.31 | 4 | 84.4 | 2.8 | 16.2 | 0.7 |
| 3 2 2 | 1.6873 | 54.33 | 8 | 66.3 | 3.4 | 20.8 | 2.2 |
| 4 5 0 | 1.6846 | 54.42 | 4 | 30.8 | 0.4 | 33.9 | 3.0 |
| 3 6 0 | 1.6554 | 55.46 | 4 | 88.3 | 2.9 | 37.5 | 3.5 |
| 6 0 0 | 1.6541 | 55.51 | 2 | 92.2 | 1.6 | 26.5 | 0.9 |
| 2 6 1 | 1.6406 | 56.01 | 8 | 168.6 | 20.6 | 58.4 | 16.8 |
| 6 1 0 | 1.6372 | 56.13 | 4 | 3.9 | 0.0 | 21.5 | 1.1 |
| 1 7 0 | 1.6170 | 56.90 | 4 | 49.2 | 0.8 | 26.6 | 1.7 |
| 3 3 2 | 1.6029 | 57.45 | 8 | 31.4 | 0.7 | 22.6 | 2.4 |
| 2 4 2 | 1.5979 | 57.64 | 8 | 194.4 | 25.7 | 66.6 | 21.0 |
| 4 0 2 | 1.5974 | 57.66 | 4 | 200.0 | 13.6 | 70.4 | 11.7 |
| 4 1 2 | 1.5821 | 58.27 | 8 | 33.8 | 0.8 | 30.1 | 4.2 |
| 4 5 1 | 1.5622 | 59.09 | 8 | 4.6 | 0.0 | 25.3 | 2.9 |
| 3 6 1 | 1.5389 | 60.07 | 8 | 70.2 | 3.0 | 32.5 | 4.7 |
| 6 0 1 | 1.5378 | 60.12 | 4 | 68.8 | 1.5 | 20.4 | 0.9 |
| 1 5 2 | 1.5257 | 60.65 | 8 | 39.2 | 0.9 | 25.9 | 2.9 |
| 6 1 1 | 1.5242 | 60.71 | 8 | 40.3 | 1.0 | 31.5 | 4.3 |
| 5 4 1 | 1.5201 | 60.89 | 8 | 23.8 | 0.3 | 15.4 | 1.0 |
| 6 2 1 | 1.4854 | 62.48 | 8 | 135.3 | 10.4 | 50.4 | 10.7 |
| 2 5 2 | 1.4744 | 62.99 | 8 | 15.4 | 0.1 | 33.9 | 4.8 |
| 0 8 0 | 1.4340 | 64.98 | 2 | 215.3 | 6.0 | 127.5 | 16.1 |
| 6 4 0 | 1.4329 | 65.04 | 4 | 227.6 | 13.5 | 134.1 | 35.5 |
| 5 1 2 | 1.4273 | 65.33 | 8 | 15.1 | 0.1 | 23.5 | 2.2 |
| 4 6 1 | 1.4237 | 65.51 | 8 | 109.7 | 6.2 | 41.3 | 6.7 |
| 1 8 0 | 1.4193 | 65.74 | 4 | 33.9 | 0.3 | 25.1 | 1.2 |
| 3 5 2 | 1.3992 | 66.81 | 8 | 8.1 | 0.0 | 17.5 | 1.2 |
| 1 6 2 | 1.3960 | 66.98 | 8 | 53.2 | 1.4 | 16.4 | 1.0 |
| 4 4 2 | 1.3955 | 67.01 | 8 | 73.0 | 2.6 | 18.4 | 1.3 |
| 5 2 2 | 1.3953 | 67.02 | 8 | 58.1 | 1.6 | 17.0 | 1.1 |
| 0 0 3 | 1.3917 | 67.21 | 2 | 53.2 | 0.3 | 78.0 | 5.7 |
| 3 7 1 | 1.3854 | 67.56 | 8 | 44.1 | 0.9 | 26.3 | 2.6 |
| 0 8 1 | 1.3563 | 69.22 | 4 | 85.1 | 1.7 | 87.0 | 13.7 |
| 6 4 1 | 1.3553 | 69.27 | 8 | 80.3 | 2.9 | 87.9 | 28.0 |
| 0 2 3 | 1.3525 | 69.44 | 4 | 120.3 | 3.3 | 38.6 | 2.7 |
| 1 8 1 | 1.3438 | 69.95 | 8 | 27.1 | 0.3 | 22.2 | 1.8 |

### Limits

As a test, six supercells were drawn from the harmonic phonons' own distribution of displacements, with zero-point motion. This is the rms force that the harmonic constants miss in them, as a share of the whole, at the first of 100, 300 and 600 K where it passes 40%. A large share need not shift an element's mean frequency much.

| T (K) | All atoms of S2 | B | O | Cu | Rb |
| --- | --- | --- | --- | --- | --- |
| 600 | 41% | 29% | 47% | 36% | 44% |

Texture, absorption, anomalous scattering and diffuse scattering are left out. Neutrons are strongly absorbed by natural B, and that absorption is left out. With the force constants interpolated between the supercell's own wave vectors, S2 has imaginary modes down to 0.20i THz, which are left out of any sum that meets them. At q = (0, 0, 1/8) in the conventional cell's reciprocal axes, interpolation gives 0.15i THz, and a supercell that holds that wave vector gives 0.36 THz. So that mode is an artefact of the interpolation. In S2 41% of the rms force at 600 K isn't harmonic, so its values at that temperature and above are rough. No separate long-range electric term is added to the phonons, so the splitting of longitudinal from transverse optical modes is missing at Γ and rough near it.

## Local structure and the atoms' vibrations of polymorph S2

The phonons here are calculated in the learned interatomic potential that was used for the structure search.

Total scattering and X-ray absorption fine structure see distances between atoms, blurred by vibration. Neighbours tend to move together, so the blur is less than their separate motions would give. For two atoms joined by the unit vector d, the mean square relative displacement is σ² = d·U₁·d + d·U₂·d − 2⟨(d·u₁)(d·u₂)⟩, where U is an atom's own mean square displacement and the last term is summed over all the phonons with their phases.

### Polymorph S2

The phonons are the learned potential's, from a supercell of 336 atoms and a mesh of 16×6×6 wave vectors. Distances are those of its static structure, with no thermal expansion.

#### Near contacts

Each row is a set of contacts that symmetry makes equal, in the first shell of its two elements. Two elements are listed if their shortest distance is within 1.25 times the larger of their nearest-neighbour distances. A shell ends at the widest gap in their distances that begins within 1.35 times the shortest. σ² is in Å². The last column is the share of the two atoms' separate motion at 300 K that their moving together removes.

| Pair | Length (Å) | In the primitive cell | σ² at 20 K | σ² at 100 K | σ² at 200 K | σ² at 300 K | σ² at 450 K | σ² at 600 K | Correlation |
| --- | --- | --- | --- | --- | --- | --- | --- | --- | --- |
| B–O | 1.356 | 4 | 0.0020 | 0.0020 | 0.0021 | 0.0021 | 0.0022 | 0.0023 | 89% |
| B–O | 1.367 | 4 | 0.0021 | 0.0021 | 0.0021 | 0.0021 | 0.0022 | 0.0024 | 88% |
| B–O | 1.406 | 4 | 0.0023 | 0.0023 | 0.0023 | 0.0024 | 0.0025 | 0.0028 | 87% |
| Cu–O | 1.811 | 4 | 0.0020 | 0.0021 | 0.0022 | 0.0025 | 0.0030 | 0.0036 | 90% |
| Cu–O | 1.813 | 4 | 0.0021 | 0.0021 | 0.0022 | 0.0025 | 0.0030 | 0.0036 | 88% |
| Cu–O | 1.817 | 4 | 0.0020 | 0.0021 | 0.0022 | 0.0024 | 0.0030 | 0.0036 | 89% |
| Cu–O | 1.832 | 4 | 0.0021 | 0.0021 | 0.0023 | 0.0026 | 0.0032 | 0.0039 | 87% |
| Rb–O | 2.809 | 8 | 0.0058 | 0.0074 | 0.0114 | 0.0160 | 0.0232 | 0.0306 | 67% |
| Rb–O | 2.840 | 8 | 0.0061 | 0.0081 | 0.0128 | 0.0181 | 0.0264 | 0.0348 | 64% |

Where a shell is narrow, a measurement sees its thermal σ² and the static variance of its lengths added together. By kind, and split at any gap of over 0.2 Å, these are:

| Pair | Contacts in the primitive cell | Mean length (Å) | Static variance (Å²) | Thermal σ² at 20 K (Å²) | At 300 K | Range of lengths (Å) | Range of σ² at 300 K |
| --- | --- | --- | --- | --- | --- | --- | --- |
| B–O | 12 | 1.376 | 0.0005 | 0.0021 | 0.0022 | 1.356 to 1.406 | 0.0021 to 0.0024 |
| Cu–O | 16 | 1.818 | 0.0001 | 0.0021 | 0.0025 | 1.811 to 1.832 | 0.0024 to 0.0026 |
| Rb–O | 16 | 2.825 | 0.0002 | 0.0059 | 0.0170 | 2.809 to 2.840 | 0.0160 to 0.0181 |

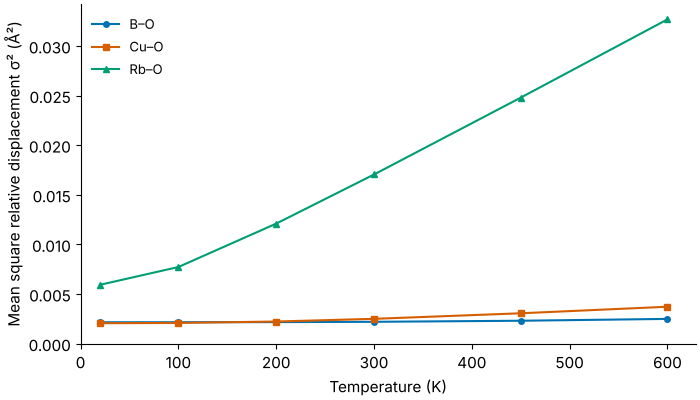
The mean σ² of each kind of near contact in S2. A stiff bond has a small value that rises slowly.

#### Pair distribution

Every pair within 13.5 Å adds a Gaussian of variance σ² at its distance. With ρᵢⱼ(r) the pairs of two elements per Å and per atom, each counted from both of its atoms, ρ the atoms per Å³ and w an element's weight, G(r) = Σ wᵢ·wⱼ·ρᵢⱼ(r)/(⟨w⟩²·r) − 4πr·ρ. Here ρ = 1/17.378. For X-rays w is taken as the atomic number, and for neutrons it is the natural element's scattering length in pymatgen's table. At 300 K, in 1/Å²:

| r (Å) | X-rays | neutrons |
| --- | --- | --- |
| 1.20 | −0.87 | −0.86 |
| 1.30 | −0.72 | 0.35 |
| 1.40 | −0.48 | 2.04 |
| 1.50 | −1.05 | −0.88 |
| 1.60 | −1.16 | −1.16 |
| 1.70 | −0.98 | −0.87 |
| 1.80 | 2.17 | 3.74 |
| 1.90 | −0.42 | 0.01 |
| 2.00 | −1.44 | −1.44 |
| 2.10 | −1.52 | −1.52 |
| 2.20 | −1.59 | −1.57 |
| 2.30 | −1.47 | −0.90 |
| 2.40 | −1.26 | 0.13 |
| 2.50 | −1.67 | −1.47 |
| 2.60 | −1.49 | −1.51 |
| 2.70 | −0.68 | −0.70 |
| 2.80 | 0.79 | 1.22 |
| 2.90 | 1.33 | 1.66 |
| 3.00 | 0.36 | 0.03 |
| 3.10 | −0.46 | −0.53 |
| 3.20 | −0.68 | −0.74 |
| 3.30 | −0.08 | −0.82 |
| 3.40 | 1.49 | −0.28 |
| 3.50 | 3.30 | 0.77 |
| 3.60 | 3.82 | 1.69 |
| 3.70 | 2.30 | 0.84 |
| 3.80 | 0.20 | −0.61 |
| 3.90 | −1.00 | −1.26 |
| 4.00 | −0.98 | −0.93 |
| 4.10 | −0.03 | 0.32 |
| 4.20 | −0.58 | −0.55 |
| 4.30 | −1.01 | −0.86 |
| 4.40 | −1.08 | −0.24 |
| 4.50 | −0.97 | 0.77 |
| 4.60 | −0.87 | 1.30 |
| 4.70 | −0.81 | 0.65 |
| 4.80 | −0.26 | 0.29 |
| 4.90 | 0.58 | 0.68 |
| 5.00 | 0.93 | 1.05 |
| 5.10 | 0.58 | 0.81 |
| 5.20 | 0.09 | 0.20 |
| 5.30 | −0.08 | −0.29 |
| 5.40 | −0.14 | −0.63 |
| 5.50 | −0.30 | −0.87 |
| 5.60 | −0.18 | −0.66 |
| 5.70 | 0.12 | 0.05 |
| 5.80 | −0.17 | 0.62 |
| 5.90 | −0.25 | 0.91 |
| 6.00 | −0.01 | 0.46 |
| 6.10 | 0.34 | 0.27 |
| 6.20 | 0.43 | 0.29 |
| 6.30 | 0.27 | 0.23 |
| 6.40 | 0.09 | 0.05 |
| 6.50 | −0.07 | −0.33 |
| 6.60 | −0.22 | −0.74 |
| 6.70 | −0.31 | −1.00 |
| 6.80 | −0.16 | −0.90 |
| 6.90 | 0.36 | −0.27 |
| 7.00 | 0.94 | 0.42 |
| 7.10 | 1.09 | 0.82 |
| 7.20 | 0.60 | 0.86 |
| 7.30 | −0.20 | 0.58 |
| 7.40 | −0.59 | 0.26 |
| 7.50 | −0.31 | 0.04 |
| 7.60 | 0.24 | −0.07 |
| 7.70 | 0.32 | −0.36 |
| 7.80 | −0.05 | −0.77 |
| 7.90 | −0.53 | −1.05 |
| 8.00 | −1.07 | −1.20 |

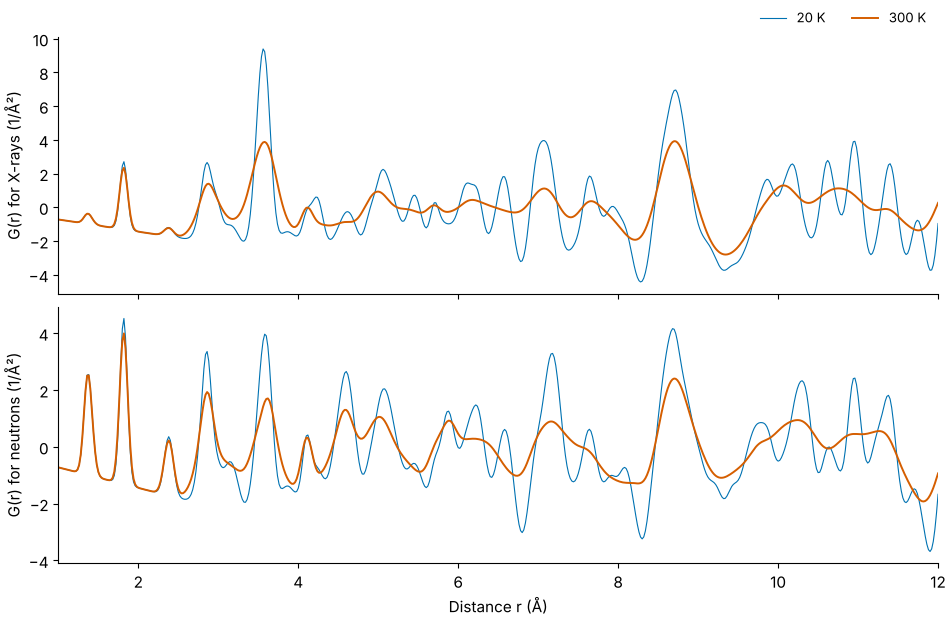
The reduced pair distribution function of S2 at 20 and 300 K, weighted for X-rays and for neutrons. The peaks' widths come from harmonic vibration alone, with no instrument's blur.

#### Kinetic energies and isotopes

An atom's kinetic energy K is half of its share of every mode's energy, and its mean force constant is its mass times its mean square angular frequency. K exceeds the classical 3kT/2 by an amount that, when hot, goes as the force constant over the mass, so among one element's sites the stiffest draws the heavy isotopes most. Modes too soft to count elsewhere are given their classical energy here. For a nominal isotope one unit heavier than the element's mean mass m, whether or not it has one, ln β = (K/kT − 3/2)/(m + 1), to first order in the mass. For the first site below at 300 K that is (89.255/25.852 − 1.5)/(10.81 + 1) = 165.33×10⁻³. Between two phases at equilibrium the difference of their 1000 ln β is the vibrational part of the fractionation, per thousand. In the heaviest elements the nucleus's size matters more.

| Element | Atoms | Nearest neighbour (Å) | K at 20 K (meV) | K at 300 K | K at 600 K | Force constant (N/m) | 1000 ln β at 300 K | At 600 K |
| --- | --- | --- | --- | --- | --- | --- | --- | --- |
| B | 4 | 1.356 | 83.502 | 89.255 | 109.698 | 623 | 165.33 | 52.64 |
| O | 4 | 1.356 | 46.777 | 60.734 | 90.686 | 363 | 49.96 | 14.94 |
| O | 4 | 1.406 | 49.365 | 62.758 | 91.625 | 383 | 54.57 | 16.01 |
| O | 4 | 1.367 | 46.461 | 60.366 | 90.369 | 353 | 49.12 | 14.58 |
| Cu | 2 | 1.817 | 16.442 | 42.563 | 79.585 | 210 | 2.27 | 0.61 |
| Cu | 2 | 1.811 | 16.432 | 42.653 | 79.636 | 216 | 2.32 | 0.62 |
| Cu | 4 | 1.813 | 16.301 | 42.485 | 79.540 | 205 | 2.22 | 0.59 |
| Rb | 4 | 2.809 | 7.876 | 39.398 | 77.868 | 42 | 0.28 | 0.07 |

### Limits

As a test, six supercells were drawn from the harmonic phonons' own distribution of displacements, with zero-point motion. This is the rms force that the harmonic constants miss in them, as a share of the whole, at the first of 100, 300 and 600 K where it passes 40%. A large share need not shift an element's mean frequency much.

| T (K) | All atoms of S2 | B | O | Cu | Rb |
| --- | --- | --- | --- | --- | --- |
| 600 | 41% | 29% | 47% | 36% | 44% |

The motion is harmonic, so the peaks are symmetric. These values have no error bar of their own. With the force constants interpolated between the supercell's own wave vectors, S2 has imaginary modes down to 0.20i THz, which are left out of any sum that meets them. At q = (0, 0, 1/8) in the conventional cell's reciprocal axes, interpolation gives 0.15i THz, and a supercell that holds that wave vector gives 0.36 THz. So that mode is an artefact of the interpolation. In S2 41% of the rms force at 600 K isn't harmonic, so its values at that temperature and above are rough. No separate long-range electric term is added to the phonons, so the splitting of longitudinal from transverse optical modes is missing at Γ and rough near it. Neutrons are strongly absorbed by natural B, and that absorption is left out.

## Optical properties of RbCu2BO3 in polymorph S2

It is one ordered structure, in space group Pbam.

#### Set-up

The cell has 28 atoms, and these vectors in Å, which fix the axes x, y and z and all fractional coordinates: a₁ = (0.0000, 0.0000, 4.1216); a₂ = (9.9146, 0.0000, 0.0000); a₃ = (0.0000, 11.4769, 0.0000). The ground state is that of r²SCAN+rVV10 in VASP, at 600 eV on a 4×2×2 mesh, with 208 valence electrons.

```
       N       E                     dE             d eps       ncg     rms          rms(c)
DAV:   1    -0.288902019200E+03   -0.28890E+03   -0.55794E+00  4215   0.214E+01    0.849E+00
DAV:   2    -0.288843818559E+03    0.58201E-01   -0.38434E+00  4050   0.290E+01    0.717E+00
DAV:   3    -0.288683001966E+03    0.16082E+00   -0.77878E-01  3810   0.123E+01    0.232E+00
DAV:   4    -0.288713324299E+03   -0.30322E-01   -0.28497E-01  5775   0.316E+00    0.790E+00
DAV:   5    -0.288714947975E+03   -0.16237E-02   -0.46474E-02  5160   0.170E+00    0.920E+00
DAV:   6    -0.288717543771E+03   -0.25958E-02   -0.14383E-02  5325   0.434E-01    0.896E+00
DAV:   7    -0.288723881347E+03   -0.63376E-02   -0.22235E-02  5220   0.177E+00    0.190E+00
DAV:   8    -0.288719999020E+03    0.38823E-02   -0.61347E-03  4725   0.960E-01    0.135E+00
DAV:   9    -0.288718903648E+03    0.10954E-02   -0.18400E-03  5595   0.409E-01    0.104E+00
DAV:  10    -0.288718482906E+03    0.42074E-03   -0.79652E-04  6000   0.196E-01    0.758E-01
DAV:  11    -0.288717910368E+03    0.57254E-03   -0.13549E-03  4755   0.429E-01    0.440E-01
DAV:  12    -0.288717912291E+03   -0.19230E-05   -0.58860E-04  5820   0.149E-01    0.304E-01
DAV:  13    -0.288717915018E+03   -0.27270E-05   -0.27092E-05  2895   0.452E-02
   1 F= -.28871792E+03 E0= -.28871792E+03  d E =-.683547E-25
```

Its density was then held while many empty bands were found on other meshes. ε₂ is the sum of the squared dipoles of all the vertical transitions at each energy, integrated by tetrahedra, and ε₁ follows from it by the Kramers–Kronig relation. This treats electrons and holes as independent, so it has no excitons, no local fields and no transitions that need a phonon. These are the optical run's main settings.

```
ENCUT = 600
NBANDS = 246
ISMEAR = -5
SIGMA = 0.03
METAGGA = R2SCAN
LUSE_VDW = True
BPARAM = 11.95
CPARAM = 0.0093
ICHARG = 11
LOPTICS = True
OMEGAMAX = 120
NEDOS = 12001
CSHIFT = 1e-06
```

#### Convergence

On the 5×2×2 mesh VASP's real part begins with the static tensor:

```
  frequency dependent      REAL DIELECTRIC FUNCTION (independent particle, no local field effects) density-density
     E(ev)        X           Y           Z          XY          YZ          ZX
    0.000000    3.829767    3.348880    3.158066    0.000000    0.000000    0.000000
```

On the 7×3×3 mesh VASP's real part begins with the static tensor:

```
  frequency dependent      REAL DIELECTRIC FUNCTION (independent particle, no local field effects) density-density
     E(ev)        X           Y           Z          XY          YZ          ZX
    0.000000    3.836904    3.361478    3.170844   -0.000000    0.000000    0.000000
```

| Mesh | Distinct points | Bands | Complete to (eV) | Least direct gap (eV) | ε₁(0) along x | Along y | Along z | Mean |
| --- | --- | --- | --- | --- | --- | --- | --- | --- |
| 5×2×2 | 12 | 252 | 23.84 | 2.088 | 3.830 | 3.349 | 3.158 | 3.446 |
| 7×3×3 | 16 | 252 | 23.86 | 2.049 | 3.837 | 3.361 | 3.171 | 3.456 |

A run is complete up to its top band's lowest level, measured from the valence top. VASP rounds the number of bands up to suit its processors, so two meshes can have unlike numbers. The finer mesh is the one used from here on. As a check, the static limit was also summed directly from the dipoles at the mesh's points, as ε = 1 + (8π e²/V) Σ w r²/ΔE, where r² is the squared dipole as a mean over x, y and z, with e² = 14.400 eV Å, V = 468.99 Å³ and w each point's weight with its spins. That gives 3.449, against 3.456 from VASP. Up to 21 eV, where both runs are complete, this sum is 3.300 on the coarser mesh and 3.296 on the finer. The table shows how this sum and the oscillator strengths build up with the transitions' energy.

| Up to (eV) | ε₁(0) so far | Electrons' worth of strength |
| --- | --- | --- |
| 3 | 1.033 | 0.09 |
| 4 | 1.391 | 1.68 |
| 5 | 1.799 | 4.50 |
| 6 | 2.066 | 7.25 |
| 7 | 2.280 | 10.29 |
| 8 | 2.423 | 13.03 |
| 9 | 2.550 | 16.17 |
| 10 | 2.650 | 19.21 |
| 12 | 2.824 | 26.31 |
| 14 | 2.952 | 33.72 |
| 16 | 3.066 | 42.38 |
| 18 | 3.154 | 50.99 |
| 20 | 3.252 | 63.06 |
| 22 | 3.336 | 75.59 |
| 24 | 3.390 | 85.25 |
| 26 | 3.419 | 91.28 |
| 28 | 3.433 | 94.89 |
| 30 | 3.440 | 96.93 |
| all | 3.449 | 100.13 |

A complete set of bands would give about the cell's 208 electrons, so 108 are missing, all in transitions above 23.86 eV. One electron's strength at the energy ΔE adds (4π e² ħ²/mV)/ΔE² = 2.94 eV²/ΔE² to the static permittivity. So the permittivity here is too low, by at most 108 × 2.94/23.86² = 0.56, and by less as far as those transitions lie higher.

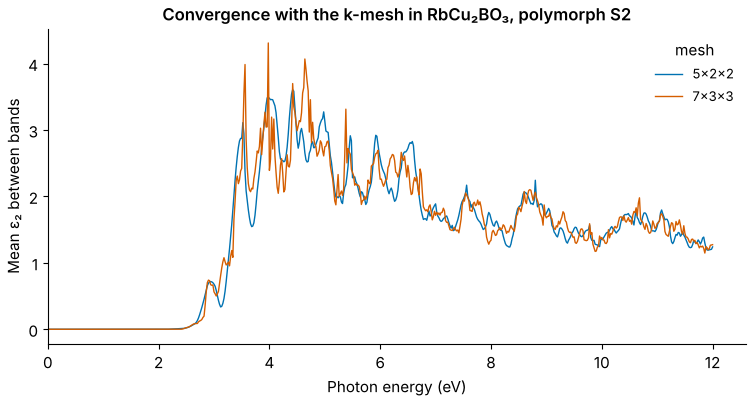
The mean ε₂ of transitions between bands on each k-mesh, as calculated, with no shift and no further smoothing.

#### The gap

The band edges were sought on the finer mesh and in a further run at the held density, at Γ and at the band edges' own points. These are VASP's levels in eV round the gap, where the edges and the least direct gap lie.

```
 k-point     2 :       0.5000    0.0000    0.0000
  band No.  band energies     occupation
    103       1.4851      2.00000
    104       1.8600      2.00000
    105       3.8604      0.00000
    106       4.7996      0.00000
 k-point     3 :       0.0000    0.0000    0.0000
  band No.  band energies     occupation
    103       1.2992      2.00000
    104       1.6601      2.00000
    105       3.7903      0.00000
    106       4.5197      0.00000
```

So r²SCAN+rVV10 has the valence top at (0.5, 0, 0) and the conduction bottom at Γ, and its gap is 3.7903 − 1.8600 = 1.930 eV. The least direct gap is 2.000 eV, at (0.5, 0, 0).

A semilocal functional tends to make gaps too narrow, so the levels were calculated again in the hybrid HSE06. A gap needs fewer k-points than a spectrum does. It was run at 500 eV on a 4×2×2 mesh, with the band edges' own points added at no weight where the mesh lacks them. r²SCAN was run first with the same settings and no rVV10, to give the starting orbitals and a gap to compare with.

```
 k-point     3 :       0.5000    0.0000    0.0000
  band No.  band energies     occupation
    103       1.5203      2.00000
    104       1.8923      2.00000
    105       3.9550      0.00000
    106       4.8987      0.00000
 k-point     1 :       0.0000    0.0000    0.0000
  band No.  band energies     occupation
    103       1.3373      2.00000
    104       1.6957      2.00000
    105       3.8671      0.00000
    106       4.5953      0.00000
```

Its gap is 3.8671 − 1.8923 = 1.975 eV, and its least direct gap among these few points 2.063 eV. The hybrid then took these settings and cycles.

```
ENCUT = 500
NBANDS = 120
GGA = PE
LHFCALC = True
HFSCREEN = 0.20787
PRECFOCK = Fast
```

```
       N       E                     dE             d eps       ncg     rms          rms(c)
DAV:   1    -0.198881422780E+03   -0.19888E+03   -0.34205E+00  4265   0.164E+01    0.716E+00
DAV:   2    -0.198891155123E+03   -0.97323E-02   -0.16064E+00  3525   0.129E+01    0.905E+00
DAV:   3    -0.198892135133E+03   -0.98001E-03   -0.20417E-01  4805   0.278E+00    0.668E+00
DAV:   4    -0.198887914314E+03    0.42208E-02   -0.30346E-02  3970   0.112E+00    0.517E+00
DAV:   5    -0.198882712751E+03    0.52016E-02   -0.94767E-03  3735   0.801E-01    0.355E+00
DAV:   6    -0.198880488601E+03    0.22242E-02   -0.38345E-03  3435   0.341E-01    0.244E+00
DAV:   7    -0.198879245119E+03    0.12435E-02   -0.76871E-04  1830   0.175E-01    0.178E+00
DAV:   8    -0.198878564211E+03    0.68091E-03   -0.59049E-04  1765   0.133E-01    0.130E+00
DAV:   9    -0.198878221469E+03    0.34274E-03   -0.48920E-04  1670   0.140E-01    0.946E-01
DAV:  10    -0.198878056391E+03    0.16508E-03   -0.42398E-04  1590   0.126E-01
   1 F= -.19887806E+03 E0= -.19887806E+03  d E =-.145751E-22
```

These are its levels at every point that was run.

```
 k-point     1 :       0.0000    0.0000    0.0000
  band No.  band energies     occupation
    103       0.5244      2.00000
    104       0.9387      2.00000
    105       4.3218      0.00000
    106       5.0402      0.00000
 k-point     2 :       0.2500    0.0000    0.0000
  band No.  band energies     occupation
    103       0.6431      2.00000
    104       1.0521      2.00000
    105       4.4685      0.00000
    106       5.3715      0.00000
 k-point     3 :       0.5000    0.0000    0.0000
  band No.  band energies     occupation
    103       0.7706      2.00000
    104       1.1830      2.00000
    105       4.2466      0.00000
    106       5.2547      0.00000
 k-point     4 :       0.0000    0.5000    0.0000
  band No.  band energies     occupation
    103       0.5091      2.00000
    104       0.5091      2.00000
    105       4.6507      0.00000
    106       4.6507      0.00000
 k-point     5 :       0.2500    0.5000    0.0000
  band No.  band energies     occupation
    103       0.6369      2.00000
    104       0.6369      2.00000
    105       4.7830      0.00000
    106       4.7830      0.00000
 k-point     6 :       0.5000    0.5000    0.0000
  band No.  band energies     occupation
    103       0.7889      2.00000
    104       0.7889      2.00000
    105       4.6644      0.00000
    106       4.6644      0.00000
 k-point     7 :       0.0000    0.0000    0.5000
  band No.  band energies     occupation
    103       0.7638      2.00000
    104       0.7638      2.00000
    105       4.7074      0.00000
    106       4.7074      0.00000
 k-point     8 :       0.2500    0.0000    0.5000
  band No.  band energies     occupation
    103       0.8790      2.00000
    104       0.8790      2.00000
    105       4.8424      0.00000
    106       4.8424      0.00000
 k-point     9 :       0.5000    0.0000    0.5000
  band No.  band energies     occupation
    103       1.0072      2.00000
    104       1.0072      2.00000
    105       4.6235      0.00000
    106       4.6235      0.00000
 k-point    10 :       0.0000    0.5000    0.5000
  band No.  band energies     occupation
    103       0.4846      2.00000
    104       0.4846      2.00000
    105       4.8568      0.00000
    106       4.8569      0.00000
 k-point    11 :       0.2500    0.5000    0.5000
  band No.  band energies     occupation
    103       0.6002      2.00000
    104       0.6002      2.00000
    105       5.0030      0.00000
    106       5.0030      0.00000
 k-point    12 :       0.5000    0.5000    0.5000
  band No.  band energies     occupation
    103       0.7371      2.00000
    104       0.7371      2.00000
    105       4.9111      0.00000
    106       4.9111      0.00000
```

The valence top lies at (0.5, 0, 0) and the conduction bottom at (0.5, 0, 0), so the gap is 4.2466 − 1.1830 = 3.064 eV. Among these points the least direct gap is 3.064 eV, at (0.5, 0, 0). At the same settings the hybrid thus changes the gap by +1.089 eV. Those settings, with no rVV10, a lower cutoff and fewer points, take the gap from r²SCAN+rVV10's 1.930 to 1.975 eV, which no error bar here covers. Against the gap of the spectrum's own bands, HSE06's lies 3.0636 − 1.9303 = 1.1333 eV higher. Moving all their empty levels up by that puts their least direct gap at 2.000 + 1.133 = 3.13 eV.

For an error bar both were run again on a 3×1×1 mesh. First r²SCAN, then HSE06:

```
 k-point     3 :       0.5000    0.0000    0.0000
  band No.  band energies     occupation
    103       1.5374      2.00000
    104       1.9076      2.00000
    105       3.9542      0.00000
    106       4.8978      0.00000
 k-point     1 :       0.0000    0.0000    0.0000
  band No.  band energies     occupation
    103       1.3532      2.00000
    104       1.7098      2.00000
    105       3.8774      0.00000
    106       4.6020      0.00000
```

```
 k-point     3 :       0.5000    0.0000    0.0000
  band No.  band energies     occupation
    103       0.7680      2.00000
    104       1.1769      2.00000
    105       4.2446      0.00000
    106       5.2513      0.00000
```

Here the gaps are 3.8774 − 1.9076 = 1.970 eV and 4.2446 − 1.1769 = 3.068 eV, so the hybrid's change is +1.098 eV. HSE06's gaps on the two meshes differ by |3.0636 − 3.0677| = 0.0041 eV.

Spin–orbit coupling was left out, since no p, d or f shell of arsenic or a heavier element makes up 5% of either band edge.

#### Which transitions are allowed

A transition's oscillator strength along an axis is f = ΔE |r|² / (ħ²/2m), with r the dipole between its two states, read from VASP's file WAVEDER. It is added up over degenerate levels, for one spin. ħ²/2m is 3.810 eV Å². Here and below, physical constants are CODATA's. V1 is the highest filled band and C1 the lowest empty one. Here a transition counts as allowed if f reaches 0.05 along some axis, as forbidden if it stays under 0.001, and as weak in between. These are the lowest at the points of the further run, among those from at most the 11 highest filled bands to at most the 7 lowest empty ones, with r²SCAN+rVV10's own energies.

At (0.429, 0, 0):

| ΔE (eV) | From | To | r² along x, y, z (Å²) | f along x | f along y | f along z | Kind |
| --- | --- | --- | --- | --- | --- | --- | --- |
| 2.049 | V1 (Cu d 69%, O p 18% and Cu s 12%) | C1 (Cu p 32%, O p 15%, Rb s 13%, Cu d 12%, B p 11% and Rb d 11%) | 0.0000, 0.0000, 0.0000 | 0.0000 | 0.0000 | 0.0000 | forbidden |
| 2.423 | V2 (Cu d 78% and O p 11%) | C1 (Cu p 32%, O p 15%, Rb s 13%, Cu d 12%, B p 11% and Rb d 11%) | 0.0000, 0.0000, 0.0607 | 0.0000 | 0.0000 | 0.0386 | weak |
| 2.761 | V3 (Cu d 73% and O p 26%) | C1 (Cu p 32%, O p 15%, Rb s 13%, Cu d 12%, B p 11% and Rb d 11%) | 0.1689, 0.0000, 0.0000 | 0.1224 | 0.0000 | 0.0000 | allowed |
| 2.822 | V4 (Cu d 73% and O p 26%) | C1 (Cu p 32%, O p 15%, Rb s 13%, Cu d 12%, B p 11% and Rb d 11%) | 0.0000, 0.3237, 0.0000 | 0.0000 | 0.2397 | 0.0000 | allowed |
| 2.954 | V5 (Cu d 77% and O p 20%) | C1 (Cu p 32%, O p 15%, Rb s 13%, Cu d 12%, B p 11% and Rb d 11%) | 0.0000, 0.0968, 0.0000 | 0.0000 | 0.0751 | 0.0000 | allowed |
| 2.991 | V1 (Cu d 69%, O p 18% and Cu s 12%) | C2 (Cu p 37%, O p 35% and Cu d 10%) | 0.0000, 0.0000, 0.0045 | 0.0000 | 0.0000 | 0.0035 | weak |
| 3.078 | V6 (Cu d 79% and O p 20%) | C1 (Cu p 32%, O p 15%, Rb s 13%, Cu d 12%, B p 11% and Rb d 11%) | 0.0000, 0.0000, 0.0027 | 0.0000 | 0.0000 | 0.0022 | weak |
| 3.119 | V7 (Cu d 85% and O p 11%) | C1 (Cu p 32%, O p 15%, Rb s 13%, Cu d 12%, B p 11% and Rb d 11%) | 0.0000, 0.0000, 0.0004 | 0.0000 | 0.0000 | 0.0004 | forbidden |
| 3.151 | V1 (Cu d 69%, O p 18% and Cu s 12%) | C3 (O p 27%, Cu p 27%, Cu d 14%, Rb d 14% and Rb s 11%) | 0.0000, 0.0000, 0.0001 | 0.0000 | 0.0000 | 0.0001 | forbidden |
| 3.164 | V8 (Cu d 85%) | C1 (Cu p 32%, O p 15%, Rb s 13%, Cu d 12%, B p 11% and Rb d 11%) | 0.0000, 0.0000, 0.0000 | 0.0000 | 0.0000 | 0.0000 | forbidden |
| 3.167 | V9 (Cu d 66%, O p 17% and Cu s 15%) | C1 (Cu p 32%, O p 15%, Rb s 13%, Cu d 12%, B p 11% and Rb d 11%) | 0.0003, 0.0000, 0.0000 | 0.0002 | 0.0000 | 0.0000 | forbidden |
| 3.188 | V1 (Cu d 69%, O p 18% and Cu s 12%) | C4 (Cu p 57% and Rb d 21%) | 0.0000, 0.0295, 0.0000 | 0.0000 | 0.0247 | 0.0000 | weak |

At (0.5, 0, 0):

| ΔE (eV) | From | To | r² along x, y, z (Å²) | f along x | f along y | f along z | Kind |
| --- | --- | --- | --- | --- | --- | --- | --- |
| 2.000 | V1 (Cu d 69%, O p 18% and Cu s 12%) | C1 (Cu p 40%, O p 15%, B p 14%, Rb s 14% and Rb d 14%) | 0.0000, 0.0000, 0.0000 | 0.0000 | 0.0000 | 0.0000 | forbidden |
| 2.375 | V2 (Cu d 78% and O p 11%) | C1 (Cu p 40%, O p 15%, B p 14%, Rb s 14% and Rb d 14%) | 0.0000, 0.0000, 0.0883 | 0.0000 | 0.0000 | 0.0551 | allowed |
| 2.722 | V3 (Cu d 73% and O p 26%) | C1 (Cu p 40%, O p 15%, B p 14%, Rb s 14% and Rb d 14%) | 0.1854, 0.0000, 0.0000 | 0.1325 | 0.0000 | 0.0000 | allowed |
| 2.786 | V4 (Cu d 73% and O p 26%) | C1 (Cu p 40%, O p 15%, B p 14%, Rb s 14% and Rb d 14%) | 0.0000, 0.3655, 0.0000 | 0.0000 | 0.2673 | 0.0000 | allowed |
| 2.921 | V5 (Cu d 78% and O p 20%) | C1 (Cu p 40%, O p 15%, B p 14%, Rb s 14% and Rb d 14%) | 0.0000, 0.1155, 0.0000 | 0.0000 | 0.0885 | 0.0000 | allowed |
| 2.940 | V1 (Cu d 69%, O p 18% and Cu s 12%) | C2 (Cu p 44% and O p 36%) | 0.0000, 0.0000, 0.0042 | 0.0000 | 0.0000 | 0.0032 | weak |
| 3.046 | V6 (Cu d 78% and O p 20%) | C1 (Cu p 40%, O p 15%, B p 14%, Rb s 14% and Rb d 14%) | 0.0000, 0.0000, 0.0000 | 0.0000 | 0.0000 | 0.0000 | forbidden |
| 3.080 | V7 (Cu d 85% and O p 10%) | C1 (Cu p 40%, O p 15%, B p 14%, Rb s 14% and Rb d 14%) | 0.0000, 0.0000, 0.0000 | 0.0000 | 0.0000 | 0.0000 | forbidden |
| 3.104 | V8 (Cu d 66%, O p 16% and Cu s 15%) | C1 (Cu p 40%, O p 15%, B p 14%, Rb s 14% and Rb d 14%) | 0.0000, 0.0000, 0.0000 | 0.0000 | 0.0000 | 0.0000 | forbidden |
| 3.124 | V9 (Cu d 85%) | C1 (Cu p 40%, O p 15%, B p 14%, Rb s 14% and Rb d 14%) | 0.0000, 0.0000, 0.0000 | 0.0000 | 0.0000 | 0.0000 | forbidden |
| 3.137 | V10 (Cu d 81%) | C1 (Cu p 40%, O p 15%, B p 14%, Rb s 14% and Rb d 14%) | 0.0000, 0.0000, 0.5828 | 0.0000 | 0.0000 | 0.4799 | allowed |
| 3.148 | V1 (Cu d 69%, O p 18% and Cu s 12%) | C3 (Cu p 33%, O p 28%, Rb d 15% and Rb s 12%) | 0.0000, 0.0000, 0.0000 | 0.0000 | 0.0000 | 0.0000 | forbidden |

At Γ:

| ΔE (eV) | From | To | r² along x, y, z (Å²) | f along x | f along y | f along z | Kind |
| --- | --- | --- | --- | --- | --- | --- | --- |
| 2.130 | V1 (Cu d 72%, O p 15% and Cu s 12%) | C1 (Cu d 59% and O s 14%) | 0.0000, 0.0000, 0.0000 | 0.0000 | 0.0000 | 0.0000 | forbidden |
| 2.491 | V2 (Cu d 82%) | C1 (Cu d 59% and O s 14%) | 0.0000, 0.0000, 0.0000 | 0.0000 | 0.0000 | 0.0000 | forbidden |
| 2.687 | V3 (Cu d 74% and O p 25%) | C1 (Cu d 59% and O s 14%) | 0.0000, 0.0000, 0.0000 | 0.0000 | 0.0000 | 0.0000 | forbidden |
| 2.695 | V4 (Cu d 71% and O p 28%) | C1 (Cu d 59% and O s 14%) | 0.0000, 0.0000, 0.0000 | 0.0000 | 0.0000 | 0.0000 | forbidden |
| 2.772 | V5 (Cu d 75% and O p 23%) | C1 (Cu d 59% and O s 14%) | 0.0000, 0.0000, 0.0000 | 0.0000 | 0.0000 | 0.0000 | forbidden |
| 2.860 | V1 (Cu d 72%, O p 15% and Cu s 12%) | C2 (Cu d 34%, Cu p 20%, O p 12% and Cu s 12%) | 1.0958, 0.0000, 0.0000 | 0.8224 | 0.0000 | 0.0000 | allowed |
| 2.923 | V6 (Cu d 76% and O p 23%) | C1 (Cu d 59% and O s 14%) | 0.0000, 0.0000, 0.0006 | 0.0000 | 0.0000 | 0.0005 | forbidden |
| 2.991 | V7 (Cu d 84% and O p 12%) | C1 (Cu d 59% and O s 14%) | 0.0000, 0.0000, 0.0000 | 0.0000 | 0.0000 | 0.0000 | forbidden |
| 3.091 | V8 (Cu d 87%) | C1 (Cu d 59% and O s 14%) | 0.0000, 0.0000, 0.0000 | 0.0000 | 0.0000 | 0.0000 | forbidden |
| 3.121 | V1 (Cu d 72%, O p 15% and Cu s 12%) | C3 (Cu d 47% and O p 23%) | 0.0000, 0.0000, 0.0000 | 0.0000 | 0.0000 | 0.0000 | forbidden |
| 3.165 | V1 (Cu d 72%, O p 15% and Cu s 12%) | C4 (Cu p 62% and Rb s 13%) | 0.0000, 0.0668, 0.0000 | 0.0000 | 0.0555 | 0.0000 | allowed |
| 3.221 | V2 (Cu d 82%) | C2 (Cu d 34%, Cu p 20%, O p 12% and Cu s 12%) | 0.0000, 0.0468, 0.0000 | 0.0000 | 0.0396 | 0.0000 | weak |

The lowest transition, at (0.5, 0, 0), goes from Cu d 69%, O p 18% and Cu s 12% to Cu p 40%, O p 15%, B p 14%, Rb s 14% and Rb d 14%. It is forbidden. The lowest allowed one at the points listed lies 0.375 eV higher, at (0.5, 0, 0).

#### The spectrum

These are rows of VASP's imaginary part, every 0.1 eV and then every 0.5, on the 7×3×3 mesh, from just under the gap, before any shift.

```
  frequency dependent IMAGINARY DIELECTRIC FUNCTION (independent particle, no local field effects) density-density
     E(ev)      X         Y         Z        XY        YZ        ZX
    1.800000    0.000000    0.000000    0.000000    0.000000    0.000000    0.000000
    1.900000    0.000000    0.000000    0.000000    0.000000    0.000000    0.000000
    2.000000    0.000000    0.000000    0.000000    0.000000    0.000000    0.000000
    2.100000    0.000002    0.000005    0.000030    0.000000    0.000000    0.000000
    2.200000    0.000193    0.000094    0.000125   -0.000000    0.000000    0.000000
    2.300000    0.000838    0.000434    0.000398    0.000000    0.000000    0.000000
    2.400000    0.002355    0.000971    0.000827    0.000000    0.000000    0.000000
    2.500000    0.005417    0.009812    0.054173    0.000000    0.000000    0.000000
    2.600000    0.023553    0.077255    0.086522    0.000000    0.000000    0.000000
    2.700000    0.045045    0.120996    0.095457    0.000000    0.000000    0.000000
    2.800000    0.134519    0.165865    0.182417    0.000000    0.000000    0.000000
    2.900000    1.639646    0.479887    0.109361    0.000000    0.000000    0.000000
    3.000000    0.896161    0.584815    0.102869    0.000000    0.000000    0.000000
    3.100000    1.202666    0.845969    0.071704    0.000000    0.000000    0.000000
    3.200000    2.073035    0.843321    0.201777    0.000000    0.000000    0.000000
    3.300000    1.709134    0.837821    0.941897    0.000000    0.000000    0.000000
    3.400000    5.295561    0.584921    0.997740    0.000000    0.000000    0.000000
    3.500000    6.106532    0.451792    0.511643    0.000000    0.000000    0.000000
    3.600000    5.958595    0.466536    0.871791   -0.000000    0.000000    0.000000
    3.700000    3.820534    0.763775    1.396955    0.000000    0.000000    0.000000
    3.800000    4.671133    1.161255    2.133761   -0.000000    0.000000    0.000000
    3.900000    6.575103    0.938899    1.886935    0.000000    0.000000    0.000000
    4.000000    3.015536    1.529158    2.322853    0.000000    0.000000    0.000000
    4.100000    2.505869    2.730128    2.599582    0.000000    0.000000    0.000000
    4.200000    3.181508    1.425589    2.628443    0.000000    0.000000    0.000000
    4.300000    1.994259    1.710742    3.447249    0.000000    0.000000    0.000000
    4.400000    2.345921    2.906493    3.385947   -0.000000    0.000000    0.000000
    4.500000    2.479217    2.675035    3.671756   -0.000000    0.000000    0.000000
    4.600000    3.444671    2.308349    4.812179    0.000000    0.000000    0.000000
    4.700000    3.557061    2.502419    4.403178    0.000000    0.000000    0.000000
    4.800000    2.043914    2.263277    3.879601    0.000000    0.000000    0.000000
    4.900000    2.355270    2.121045    3.591232    0.000000    0.000000    0.000000
    5.000000    2.329490    2.359219    4.098218    0.000000    0.000000    0.000000
    5.100000    2.114283    2.418437    2.704049    0.000000    0.000000    0.000000
    5.200000    1.473042    1.870358    2.183971    0.000000    0.000000    0.000000
    5.300000    1.510792    2.635193    2.455574    0.000000    0.000000    0.000000
    5.400000    1.692655    2.203374    3.391523   -0.000000    0.000000    0.000000
    5.500000    1.949244    2.298050    2.576786    0.000000    0.000000    0.000000
    5.600000    1.815741    2.386845    2.404558    0.000000    0.000000    0.000000
    5.700000    1.579986    2.251146    2.009299    0.000000    0.000000    0.000000
    5.800000    2.415924    2.188520    1.630086    0.000000    0.000000    0.000000
    5.900000    2.776353    3.510742    1.594643    0.000000    0.000000    0.000000
    6.000000    2.123105    3.354026    1.245537    0.000000    0.000000    0.000000
    6.100000    2.562650    2.827022    1.405522   -0.000000    0.000000    0.000000
    6.200000    2.919592    3.595325    1.261224    0.000000    0.000000    0.000000
    6.300000    2.205673    3.523114    1.345212    0.000000    0.000000    0.000000
    6.400000    2.178058    3.944542    1.466912    0.000000    0.000000    0.000000
    6.500000    2.303226    2.507146    2.199041    0.000000    0.000000    0.000000
    6.600000    1.896641    2.660768    1.822827   -0.000000    0.000000    0.000000
    6.700000    1.892097    2.587677    1.579146   -0.000000    0.000000    0.000000
    6.800000    1.966430    2.054623    1.416786    0.000000    0.000000    0.000000
    6.900000    1.859088    2.427544    1.224002    0.000000    0.000000    0.000000
    7.000000    1.592171    2.454903    1.183348    0.000000    0.000000    0.000000
    7.100000    1.544198    2.784081    1.093303    0.000000    0.000000    0.000000
    7.200000    1.471191    2.358762    1.082980   -0.000000    0.000000    0.000000
    7.300000    1.246148    2.292756    0.941165    0.000000    0.000000    0.000000
    7.400000    1.368611    2.206603    0.859615    0.000000    0.000000    0.000000
    7.500000    2.390200    2.309946    0.894438    0.000000    0.000000    0.000000
    7.600000    2.306735    2.403997    1.132487    0.000000    0.000000    0.000000
    7.700000    1.889790    2.625761    1.241781   -0.000000    0.000000    0.000000
    7.800000    1.628870    3.049987    1.213584    0.000000    0.000000    0.000000
    7.900000    1.702459    2.176686    1.048743   -0.000000    0.000000    0.000000
    8.000000    1.658599    1.392590    0.933692    0.000000    0.000000    0.000000
    8.100000    1.546397    1.500607    1.078872   -0.000000    0.000000    0.000000
    8.200000    1.578847    1.891589    1.071433    0.000000    0.000000    0.000000
    8.300000    1.306106    2.056590    1.037777    0.000000    0.000000    0.000000
    8.400000    1.567389    1.960330    0.995010    0.000000    0.000000    0.000000
    8.500000    1.847575    2.357033    1.337974    0.000000    0.000000    0.000000
    8.600000    2.067904    3.257845    1.267055   -0.000000    0.000000    0.000000
    8.700000    2.007651    2.826065    1.436103   -0.000000    0.000000    0.000000
    8.800000    1.902261    2.868272    1.452670    0.000000    0.000000    0.000000
    8.900000    1.893027    2.022657    1.102853   -0.000000    0.000000    0.000000
    9.000000    1.934436    2.007621    1.132429    0.000000    0.000000    0.000000
    9.100000    1.697213    2.109759    1.233703    0.000000    0.000000    0.000000
    9.200000    1.636575    1.865530    1.099702    0.000000    0.000000    0.000000
    9.300000    2.332981    2.294222    1.030311    0.000000    0.000000    0.000000
    9.400000    1.570535    1.912244    0.947790    0.000000    0.000000    0.000000
    9.500000    1.381455    1.994318    0.901410    0.000000    0.000000    0.000000
    9.600000    1.771253    1.653014    0.926797    0.000000    0.000000    0.000000
    9.700000    1.630689    1.604595    0.693913    0.000000    0.000000    0.000000
    9.800000    1.476212    1.883869    0.713308   -0.000000    0.000000    0.000000
    9.900000    1.250146    1.616735    0.717786    0.000000    0.000000    0.000000
   10.000000    1.322832    1.930359    0.774772    0.000000    0.000000    0.000000
   10.100000    1.211785    1.791737    0.944447    0.000000    0.000000    0.000000
   10.200000    1.555699    1.783645    1.155162   -0.000000    0.000000    0.000000
   10.300000    1.577232    1.697490    1.555550    0.000000    0.000000    0.000000
   10.400000    1.564506    1.708315    1.754970   -0.000000    0.000000    0.000000
   10.500000    1.842690    1.579595    1.447520    0.000000    0.000000    0.000000
   10.600000    1.702890    1.535364    1.966511    0.000000    0.000000    0.000000
   10.700000    1.832267    1.576216    1.504385    0.000000    0.000000    0.000000
   10.800000    1.838878    1.643848    1.401695    0.000000    0.000000    0.000000
   10.900000    1.554659    1.584492    1.340111    0.000000    0.000000    0.000000
   11.000000    1.737848    1.619681    1.343371   -0.000000    0.000000    0.000000
   11.100000    1.895747    1.751877    1.505889   -0.000000    0.000000    0.000000
   11.200000    1.420817    1.471928    1.254318    0.000000    0.000000    0.000000
   11.300000    1.648872    1.342997    1.457309    0.000000    0.000000    0.000000
   11.400000    1.594505    1.809032    1.740710    0.000000    0.000000    0.000000
   11.500000    1.404733    1.443836    1.476388   -0.000000    0.000000    0.000000
   11.600000    1.254918    1.334689    1.360304    0.000000    0.000000    0.000000
   11.700000    1.208744    1.268452    1.389545   -0.000000    0.000000    0.000000
   11.800000    1.134503    1.362221    1.131745    0.000000    0.000000    0.000000
   11.900000    1.243558    1.430457    1.008453    0.000000    0.000000    0.000000
   12.000000    1.236538    1.409547    1.142625    0.000000    0.000000    0.000000
   12.500000    1.504349    1.300228    1.198605   -0.000000    0.000000    0.000000
   13.000000    1.351718    1.372237    1.147804    0.000000    0.000000    0.000000
   13.500000    1.341277    1.573166    1.674413   -0.000000    0.000000    0.000000
   14.000000    1.380717    1.139529    1.504514   -0.000000    0.000000    0.000000
   14.500000    1.202653    1.253093    1.750928    0.000000    0.000000    0.000000
   15.000000    0.898378    0.950824    1.465373    0.000000    0.000000    0.000000
   15.500000    1.288721    1.115371    1.307829   -0.000000    0.000000    0.000000
   16.000000    1.453596    1.333198    1.323541    0.000000    0.000000    0.000000
   16.500000    1.270175    1.451186    1.094772    0.000000    0.000000    0.000000
   17.000000    1.020939    1.009301    0.956688    0.000000    0.000000    0.000000
   17.500000    1.220365    1.222379    1.229681    0.000000    0.000000    0.000000
   18.000000    1.515884    1.427240    1.656996   -0.000000    0.000000    0.000000
   18.500000    1.949509    1.698686    1.019731    0.000000    0.000000    0.000000
   19.000000    2.227720    1.961059    1.262554   -0.000000    0.000000    0.000000
   19.500000    1.759041    1.375645    1.018454    0.000000    0.000000    0.000000
   20.000000    1.705544    1.593598    1.313236   -0.000000    0.000000    0.000000
   20.500000    1.493523    1.509482    1.414954   -0.000000    0.000000    0.000000
   21.000000    1.428655    1.299397    1.169285    0.000000    0.000000    0.000000
   21.500000    1.315975    1.436330    1.261882    0.000000    0.000000    0.000000
   22.000000    1.040279    1.247174    1.018467    0.000000    0.000000    0.000000
   22.500000    1.006495    1.462061    1.178836    0.000000    0.000000    0.000000
   23.000000    0.871557    1.038457    1.117268    0.000000    0.000000    0.000000
   23.500000    0.865033    0.799305    0.825791    0.000000    0.000000    0.000000
```

Every transition under 30 eV was moved up by the 1.133 eV that brings the gap to HSE06's, with its dipole kept, and ε₁ was found again. That takes the mean static permittivity from 3.46 to 3.10, with principal values from 2.87 to 3.39.

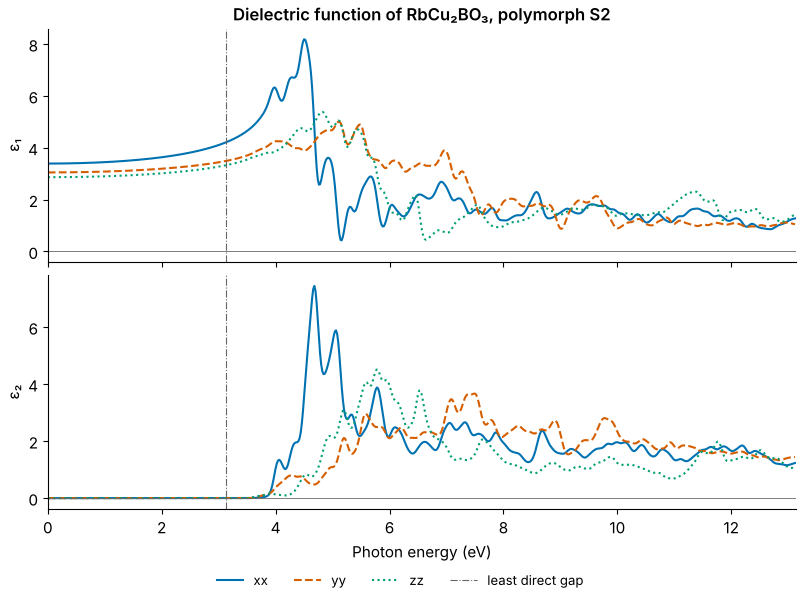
The real (top) and imaginary (bottom) diagonal parts of the dielectric tensor from independent transitions in r²SCAN+rVV10, moved up by 1.13 eV to HSE06's gap, smoothed by 0.05 eV.

The table gives the tensor that results, in the axes above, each value as a mean over 0.02 eV. The complex index is n + ik = √ε, the absorption coefficient is α = 4πk/λ, and the reflectance face on is |(√ε − 1)/(√ε + 1)|². In the table n, k and α are those of the mean of the tensor's diagonal, and R is the mean over its three principal polarisations.

| Energy (eV) | ε₁ xx | ε₁ yy | ε₁ zz | ε₂ xx | ε₂ yy | ε₂ zz | n | k | α (1/µm) | R (%) |
| --- | --- | --- | --- | --- | --- | --- | --- | --- | --- | --- |
| 0.0 | 3.39 | 3.05 | 2.87 | 0.00 | 0.00 | 0.00 | 1.761 | 0.000 | 0.00 | 7.6 |
| 0.5 | 3.40 | 3.06 | 2.87 | 0.00 | 0.00 | 0.00 | 1.764 | 0.000 | 0.00 | 7.6 |
| 1.0 | 3.44 | 3.08 | 2.90 | 0.00 | 0.00 | 0.00 | 1.772 | 0.000 | 0.00 | 7.8 |
| 1.5 | 3.52 | 3.12 | 2.94 | 0.00 | 0.00 | 0.00 | 1.788 | 0.000 | 0.00 | 8.0 |
| 2.0 | 3.63 | 3.19 | 3.01 | 0.00 | 0.00 | 0.00 | 1.811 | 0.000 | 0.00 | 8.3 |
| 2.2 | 3.70 | 3.23 | 3.05 | 0.00 | 0.00 | 0.00 | 1.823 | 0.000 | 0.00 | 8.5 |
| 2.3 | 3.73 | 3.25 | 3.07 | 0.00 | 0.00 | 0.00 | 1.830 | 0.000 | 0.00 | 8.6 |
| 2.4 | 3.77 | 3.27 | 3.09 | 0.00 | 0.00 | 0.00 | 1.838 | 0.000 | 0.00 | 8.7 |
| 2.5 | 3.81 | 3.29 | 3.12 | 0.00 | 0.00 | 0.00 | 1.846 | 0.000 | 0.00 | 8.8 |
| 2.6 | 3.86 | 3.31 | 3.14 | 0.00 | 0.00 | 0.00 | 1.854 | 0.000 | 0.00 | 8.9 |
| 2.7 | 3.91 | 3.34 | 3.17 | 0.00 | 0.00 | 0.00 | 1.864 | 0.000 | 0.00 | 9.1 |
| 2.8 | 3.97 | 3.37 | 3.20 | 0.00 | 0.00 | 0.00 | 1.875 | 0.000 | 0.00 | 9.2 |
| 2.9 | 4.03 | 3.40 | 3.23 | 0.00 | 0.00 | 0.00 | 1.886 | 0.000 | 0.00 | 9.4 |
| 3.0 | 4.10 | 3.44 | 3.27 | 0.00 | 0.00 | 0.00 | 1.899 | 0.000 | 0.00 | 9.6 |
| 3.1 | 4.18 | 3.48 | 3.31 | 0.00 | 0.00 | 0.00 | 1.913 | 0.000 | 0.00 | 9.8 |
| 3.2 | 4.27 | 3.52 | 3.36 | 0.00 | 0.00 | 0.00 | 1.928 | 0.000 | 0.00 | 10.0 |
| 3.3 | 4.38 | 3.57 | 3.41 | 0.00 | 0.00 | 0.00 | 1.946 | 0.000 | 0.00 | 10.3 |
| 3.4 | 4.50 | 3.63 | 3.47 | 0.00 | 0.00 | 0.00 | 1.966 | 0.000 | 0.00 | 10.6 |
| 3.5 | 4.65 | 3.70 | 3.54 | 0.00 | 0.00 | 0.00 | 1.991 | 0.000 | 0.01 | 10.9 |
| 3.6 | 4.83 | 3.79 | 3.65 | 0.00 | 0.00 | 0.03 | 2.022 | 0.003 | 0.12 | 11.4 |
| 3.7 | 5.06 | 3.92 | 3.70 | 0.01 | 0.04 | 0.08 | 2.055 | 0.011 | 0.40 | 11.9 |
| 3.8 | 5.35 | 3.98 | 3.77 | 0.04 | 0.12 | 0.10 | 2.090 | 0.020 | 0.79 | 12.3 |
| 3.9 | 5.87 | 4.12 | 3.82 | 0.08 | 0.15 | 0.18 | 2.146 | 0.032 | 1.26 | 13.1 |
| 4.0 | 6.62 | 4.29 | 3.85 | 1.32 | 0.41 | 0.10 | 2.222 | 0.137 | 5.57 | 14.3 |
| 4.1 | 5.60 | 4.28 | 4.00 | 1.33 | 0.55 | 0.11 | 2.157 | 0.154 | 6.39 | 13.6 |
| 4.2 | 6.40 | 4.23 | 4.17 | 0.79 | 0.78 | 0.07 | 2.224 | 0.122 | 5.21 | 14.4 |
| 4.3 | 6.72 | 4.04 | 4.45 | 2.04 | 0.86 | 0.20 | 2.263 | 0.229 | 9.97 | 15.2 |
| 4.4 | 6.72 | 4.04 | 4.80 | 1.93 | 0.67 | 0.38 | 2.288 | 0.217 | 9.68 | 15.5 |
| 4.5 | 9.00 | 3.83 | 4.80 | 3.70 | 0.67 | 0.86 | 2.451 | 0.356 | 16.24 | 17.5 |
| 4.6 | 7.43 | 4.03 | 4.53 | 5.65 | 0.49 | 0.74 | 2.359 | 0.486 | 22.67 | 17.7 |
| 4.7 | 2.62 | 4.27 | 4.98 | 9.47 | 0.47 | 0.88 | 2.158 | 0.836 | 39.82 | 21.4 |
| 4.8 | 2.67 | 4.66 | 5.45 | 4.14 | 0.75 | 1.38 | 2.122 | 0.492 | 23.94 | 17.1 |
| 4.9 | 3.64 | 4.76 | 5.28 | 4.49 | 0.87 | 2.35 | 2.213 | 0.581 | 28.88 | 18.1 |
| 5.0 | 3.58 | 4.47 | 4.66 | 4.98 | 0.97 | 2.16 | 2.152 | 0.628 | 31.84 | 17.8 |
| 5.1 | 1.18 | 5.16 | 5.27 | 6.74 | 1.40 | 2.26 | 2.129 | 0.815 | 42.12 | 22.1 |
| 5.2 | 0.69 | 4.45 | 4.64 | 2.83 | 2.27 | 3.50 | 1.950 | 0.735 | 38.72 | 18.1 |
| 5.3 | 2.15 | 4.11 | 4.18 | 2.71 | 1.32 | 2.29 | 1.943 | 0.542 | 29.11 | 14.2 |
| 5.4 | 1.18 | 4.63 | 4.89 | 2.09 | 1.63 | 2.51 | 1.961 | 0.530 | 29.01 | 14.8 |
| 5.5 | 2.42 | 5.14 | 4.47 | 2.00 | 2.30 | 3.13 | 2.089 | 0.593 | 33.06 | 15.6 |
| 5.6 | 2.69 | 3.76 | 3.45 | 2.35 | 2.89 | 4.40 | 1.988 | 0.808 | 45.88 | 16.9 |
| 5.7 | 2.94 | 3.44 | 3.98 | 3.15 | 2.58 | 3.78 | 2.017 | 0.786 | 45.40 | 17.0 |
| 5.8 | 1.43 | 3.52 | 2.55 | 4.38 | 2.58 | 4.60 | 1.883 | 1.024 | 60.17 | 20.3 |
| 5.9 | 0.62 | 3.09 | 2.70 | 2.49 | 2.33 | 3.91 | 1.695 | 0.860 | 51.40 | 16.7 |
| 6.0 | 1.91 | 3.48 | 1.39 | 1.92 | 1.92 | 4.02 | 1.690 | 0.774 | 47.09 | 14.8 |
| 6.1 | 1.49 | 3.48 | 1.61 | 2.51 | 2.22 | 3.26 | 1.680 | 0.793 | 49.01 | 15.0 |
| 6.2 | 1.30 | 3.41 | 1.01 | 2.43 | 2.62 | 3.30 | 1.626 | 0.857 | 53.85 | 16.1 |
| 6.3 | 1.33 | 2.98 | 1.36 | 1.81 | 2.12 | 2.23 | 1.530 | 0.672 | 42.88 | 11.4 |
| 6.4 | 1.79 | 3.21 | 1.78 | 1.43 | 2.06 | 2.55 | 1.626 | 0.619 | 40.14 | 11.0 |
| 6.5 | 2.30 | 3.40 | 2.70 | 1.91 | 2.05 | 4.60 | 1.844 | 0.774 | 50.99 | 15.2 |
| 6.6 | 2.12 | 3.30 | 0.26 | 2.13 | 2.39 | 3.15 | 1.593 | 0.803 | 53.70 | 15.9 |
| 6.7 | 2.01 | 3.38 | 0.59 | 1.90 | 2.24 | 2.41 | 1.573 | 0.694 | 47.13 | 13.4 |
| 6.8 | 2.20 | 3.29 | 0.77 | 1.60 | 2.08 | 2.02 | 1.566 | 0.606 | 41.77 | 11.5 |
| 6.9 | 2.96 | 3.65 | 0.83 | 1.97 | 2.12 | 2.18 | 1.692 | 0.618 | 43.22 | 13.1 |
| 7.0 | 2.50 | 3.88 | 0.77 | 2.45 | 3.04 | 1.95 | 1.706 | 0.727 | 51.60 | 14.3 |
| 7.1 | 1.72 | 2.96 | 0.88 | 2.71 | 3.79 | 1.31 | 1.588 | 0.819 | 58.92 | 13.7 |
| 7.2 | 2.09 | 2.84 | 1.24 | 2.41 | 2.73 | 1.35 | 1.589 | 0.682 | 49.74 | 11.3 |
| 7.3 | 1.96 | 3.22 | 1.28 | 2.62 | 3.54 | 1.35 | 1.652 | 0.758 | 56.06 | 12.9 |
| 7.4 | 1.24 | 2.38 | 1.51 | 2.33 | 3.77 | 1.35 | 1.537 | 0.807 | 60.56 | 13.0 |
| 7.5 | 1.77 | 2.24 | 1.74 | 2.20 | 3.90 | 1.48 | 1.595 | 0.792 | 60.24 | 12.9 |
| 7.6 | 1.51 | 1.17 | 1.63 | 2.13 | 2.90 | 2.17 | 1.456 | 0.825 | 63.54 | 13.3 |
| 7.7 | 1.43 | 1.88 | 1.16 | 1.89 | 2.31 | 1.90 | 1.416 | 0.718 | 56.03 | 10.9 |
| 7.8 | 1.68 | 1.57 | 0.92 | 2.03 | 3.01 | 1.67 | 1.418 | 0.788 | 62.33 | 12.4 |
| 7.9 | 0.92 | 1.43 | 0.88 | 2.20 | 2.24 | 1.54 | 1.292 | 0.771 | 61.76 | 11.7 |
| 8.0 | 1.22 | 2.09 | 0.97 | 1.98 | 2.14 | 1.26 | 1.363 | 0.658 | 53.35 | 9.7 |
| 8.1 | 1.28 | 2.12 | 1.10 | 1.63 | 2.36 | 1.18 | 1.376 | 0.626 | 51.39 | 8.9 |
| 8.2 | 1.37 | 2.07 | 1.10 | 1.58 | 2.45 | 1.20 | 1.382 | 0.630 | 52.34 | 8.9 |
| 8.3 | 1.29 | 1.67 | 1.19 | 1.59 | 2.56 | 1.06 | 1.342 | 0.646 | 54.35 | 8.9 |
| 8.4 | 1.56 | 1.77 | 1.24 | 1.23 | 2.30 | 0.96 | 1.352 | 0.554 | 47.16 | 7.3 |
| 8.5 | 2.04 | 1.68 | 1.34 | 1.27 | 2.32 | 0.89 | 1.404 | 0.532 | 45.84 | 7.5 |
| 8.6 | 2.46 | 2.06 | 1.59 | 1.96 | 2.34 | 0.88 | 1.534 | 0.563 | 49.10 | 8.9 |
| 8.7 | 1.43 | 1.74 | 1.72 | 2.52 | 2.46 | 1.06 | 1.451 | 0.692 | 61.06 | 10.7 |
| 8.8 | 1.30 | 1.96 | 1.63 | 1.86 | 2.38 | 1.21 | 1.426 | 0.636 | 56.74 | 9.4 |
| 8.9 | 1.33 | 1.53 | 1.49 | 1.63 | 2.86 | 1.28 | 1.388 | 0.692 | 62.43 | 10.1 |
| 9.0 | 1.52 | 0.73 | 1.40 | 1.58 | 2.27 | 1.07 | 1.276 | 0.642 | 58.60 | 9.2 |
| 9.1 | 1.71 | 1.24 | 1.50 | 1.54 | 1.39 | 0.95 | 1.314 | 0.492 | 45.42 | 6.2 |
| 9.2 | 1.48 | 1.66 | 1.65 | 1.72 | 1.64 | 0.96 | 1.369 | 0.526 | 49.04 | 7.1 |
| 9.3 | 1.45 | 2.00 | 1.59 | 1.64 | 1.75 | 1.17 | 1.405 | 0.541 | 50.98 | 7.6 |
| 9.4 | 1.46 | 1.90 | 1.59 | 1.37 | 2.04 | 1.04 | 1.392 | 0.533 | 50.82 | 7.3 |
| 9.5 | 1.81 | 1.84 | 1.70 | 1.59 | 2.07 | 0.98 | 1.440 | 0.538 | 51.80 | 7.8 |
| 9.6 | 1.85 | 2.19 | 1.87 | 1.70 | 2.28 | 1.18 | 1.514 | 0.567 | 55.17 | 8.8 |
| 9.7 | 1.77 | 2.19 | 1.73 | 1.71 | 2.69 | 1.22 | 1.511 | 0.620 | 60.98 | 9.5 |
| 9.8 | 1.95 | 1.50 | 1.76 | 1.97 | 2.78 | 1.37 | 1.485 | 0.686 | 68.19 | 10.7 |
| 9.9 | 1.61 | 1.25 | 1.50 | 1.72 | 2.71 | 1.47 | 1.397 | 0.703 | 70.56 | 10.5 |
| 10.0 | 1.41 | 0.85 | 1.32 | 2.04 | 2.32 | 1.16 | 1.302 | 0.706 | 71.59 | 10.3 |
| 10.1 | 1.55 | 1.01 | 1.46 | 2.11 | 2.10 | 1.25 | 1.341 | 0.678 | 69.39 | 9.9 |
| 10.2 | 1.13 | 1.16 | 1.49 | 1.95 | 2.06 | 1.17 | 1.304 | 0.662 | 68.42 | 9.4 |
| 10.3 | 1.42 | 1.18 | 1.43 | 1.57 | 1.83 | 1.16 | 1.299 | 0.586 | 61.14 | 7.8 |
| 10.4 | 1.48 | 1.33 | 1.40 | 1.90 | 2.01 | 1.07 | 1.337 | 0.620 | 65.38 | 8.6 |
| 10.5 | 1.04 | 1.01 | 1.38 | 1.74 | 2.00 | 1.02 | 1.244 | 0.637 | 67.80 | 8.8 |
| 10.6 | 1.24 | 0.95 | 1.44 | 1.48 | 1.84 | 0.92 | 1.239 | 0.570 | 61.25 | 7.5 |
| 10.7 | 1.54 | 1.18 | 1.55 | 1.47 | 1.67 | 0.88 | 1.299 | 0.517 | 56.03 | 6.7 |
| 10.8 | 1.22 | 1.14 | 1.44 | 1.84 | 1.69 | 0.78 | 1.262 | 0.570 | 62.40 | 7.5 |
| 10.9 | 1.14 | 1.54 | 1.70 | 1.66 | 1.99 | 0.70 | 1.326 | 0.546 | 60.32 | 7.6 |
| 11.0 | 1.17 | 0.96 | 1.85 | 1.27 | 1.72 | 0.63 | 1.249 | 0.484 | 53.92 | 6.6 |
| 11.1 | 1.39 | 1.26 | 2.03 | 1.54 | 1.83 | 0.79 | 1.351 | 0.514 | 57.86 | 7.4 |
| 11.2 | 1.42 | 1.06 | 2.20 | 1.24 | 1.77 | 0.87 | 1.339 | 0.484 | 54.89 | 7.1 |
| 11.3 | 1.66 | 1.00 | 2.27 | 1.40 | 1.75 | 1.17 | 1.384 | 0.519 | 59.46 | 7.9 |
| 11.4 | 1.65 | 0.92 | 2.37 | 1.49 | 1.72 | 1.37 | 1.395 | 0.548 | 63.34 | 8.5 |
| 11.5 | 1.44 | 1.12 | 2.01 | 1.78 | 1.61 | 1.63 | 1.376 | 0.608 | 70.84 | 8.8 |
| 11.6 | 1.57 | 1.00 | 1.90 | 1.82 | 1.57 | 1.58 | 1.364 | 0.607 | 71.41 | 8.8 |
| 11.7 | 1.31 | 1.15 | 2.13 | 1.77 | 1.57 | 1.86 | 1.386 | 0.626 | 74.19 | 9.2 |
| 11.8 | 1.46 | 1.06 | 1.44 | 1.80 | 1.65 | 2.32 | 1.352 | 0.712 | 85.17 | 10.5 |
| 11.9 | 1.18 | 1.02 | 1.35 | 1.84 | 1.56 | 1.19 | 1.249 | 0.612 | 73.84 | 8.1 |
| 12.0 | 1.16 | 1.10 | 1.59 | 1.56 | 1.51 | 1.27 | 1.268 | 0.571 | 69.43 | 7.5 |
| 12.1 | 1.28 | 1.09 | 1.53 | 1.73 | 1.56 | 1.29 | 1.285 | 0.593 | 72.74 | 7.9 |
| 12.2 | 1.14 | 1.04 | 1.60 | 2.02 | 1.65 | 1.52 | 1.304 | 0.663 | 81.92 | 9.5 |
| 12.3 | 0.95 | 0.95 | 1.48 | 1.46 | 1.43 | 1.38 | 1.212 | 0.587 | 73.12 | 7.7 |
| 12.4 | 1.05 | 0.93 | 1.63 | 1.79 | 1.58 | 1.43 | 1.267 | 0.632 | 79.38 | 8.9 |
| 12.5 | 0.92 | 1.08 | 1.45 | 1.56 | 1.37 | 1.80 | 1.246 | 0.633 | 80.15 | 8.6 |
| 12.6 | 0.88 | 1.06 | 1.26 | 1.44 | 1.50 | 1.48 | 1.201 | 0.613 | 78.32 | 8.1 |
| 12.7 | 0.77 | 1.01 | 1.30 | 1.37 | 1.34 | 1.33 | 1.165 | 0.577 | 74.28 | 7.4 |
| 12.8 | 1.00 | 0.99 | 1.23 | 1.19 | 1.32 | 1.48 | 1.180 | 0.564 | 73.23 | 7.0 |
| 12.9 | 1.06 | 1.14 | 1.12 | 1.19 | 1.32 | 1.19 | 1.176 | 0.525 | 68.63 | 6.1 |
| 13.0 | 1.23 | 1.12 | 1.23 | 1.13 | 1.37 | 1.04 | 1.198 | 0.492 | 64.86 | 5.6 |
| 13.1 | 1.29 | 1.05 | 1.44 | 1.22 | 1.49 | 1.09 | 1.234 | 0.513 | 68.12 | 6.2 |
| 13.5 | 1.33 | 1.08 | 1.59 | 1.55 | 1.29 | 1.36 | 1.279 | 0.548 | 74.94 | 7.0 |
| 14.0 | 1.22 | 1.29 | 1.39 | 1.25 | 1.03 | 1.05 | 1.227 | 0.452 | 64.19 | 5.0 |
| 14.5 | 1.06 | 1.22 | 1.63 | 1.19 | 1.17 | 1.46 | 1.249 | 0.509 | 74.86 | 6.2 |
| 15.0 | 1.23 | 1.06 | 1.53 | 1.34 | 1.43 | 1.66 | 1.270 | 0.582 | 88.45 | 7.6 |
| 15.5 | 0.93 | 0.82 | 1.20 | 1.33 | 1.40 | 1.86 | 1.185 | 0.648 | 101.76 | 8.8 |
| 16.0 | 1.18 | 1.01 | 0.82 | 0.92 | 0.94 | 1.74 | 1.133 | 0.530 | 85.91 | 6.4 |
| 16.5 | 1.57 | 1.31 | 0.80 | 1.14 | 1.07 | 1.25 | 1.205 | 0.478 | 79.86 | 5.8 |
| 17.0 | 0.71 | 0.93 | 0.87 | 1.46 | 1.49 | 1.23 | 1.109 | 0.627 | 108.08 | 8.4 |
| 17.5 | 1.02 | 0.94 | 0.55 | 1.29 | 1.39 | 1.06 | 1.081 | 0.576 | 102.25 | 7.6 |
| 18.0 | 0.86 | 0.80 | 0.83 | 0.97 | 1.01 | 0.94 | 1.028 | 0.474 | 86.44 | 5.2 |
| 18.5 | 1.26 | 1.27 | 1.23 | 1.15 | 0.97 | 0.96 | 1.198 | 0.428 | 80.22 | 4.4 |
| 19.0 | 1.46 | 1.50 | 1.57 | 1.34 | 1.33 | 1.63 | 1.340 | 0.535 | 103.00 | 7.0 |
| 19.5 | 1.35 | 0.80 | 0.79 | 1.54 | 2.08 | 1.02 | 1.185 | 0.652 | 128.77 | 9.0 |
| 20.0 | 1.09 | 0.94 | 0.82 | 1.96 | 1.61 | 1.12 | 1.178 | 0.662 | 134.29 | 9.1 |
| 20.5 | 0.60 | 0.64 | 0.83 | 1.72 | 1.46 | 0.97 | 1.058 | 0.654 | 135.84 | 9.2 |
| 21.0 | 0.37 | 0.48 | 1.02 | 1.71 | 1.35 | 1.24 | 1.046 | 0.686 | 145.97 | 10.6 |
| 21.5 | 0.45 | 0.53 | 0.59 | 1.76 | 1.79 | 1.48 | 1.068 | 0.785 | 171.06 | 12.7 |
| 22.0 | 0.23 | 0.51 | 0.60 | 1.41 | 1.13 | 1.05 | 0.929 | 0.644 | 143.69 | 10.2 |
| 22.5 | 0.01 | 0.32 | 0.46 | 1.69 | 1.79 | 1.82 | 1.012 | 0.872 | 198.85 | 16.0 |
| 23.0 | -0.12 | 0.12 | 0.15 | 1.22 | 1.25 | 1.23 | 0.800 | 0.770 | 179.58 | 16.7 |
| 23.5 | 0.02 | 0.20 | 0.35 | 0.89 | 1.47 | 0.95 | 0.810 | 0.682 | 162.46 | 13.9 |
| 24.0 | 0.06 | -0.04 | 0.23 | 0.83 | 0.91 | 0.92 | 0.697 | 0.636 | 154.70 | 15.3 |
| 24.5 | 0.06 | -0.12 | 0.15 | 0.95 | 0.86 | 1.00 | 0.697 | 0.675 | 167.50 | 16.8 |

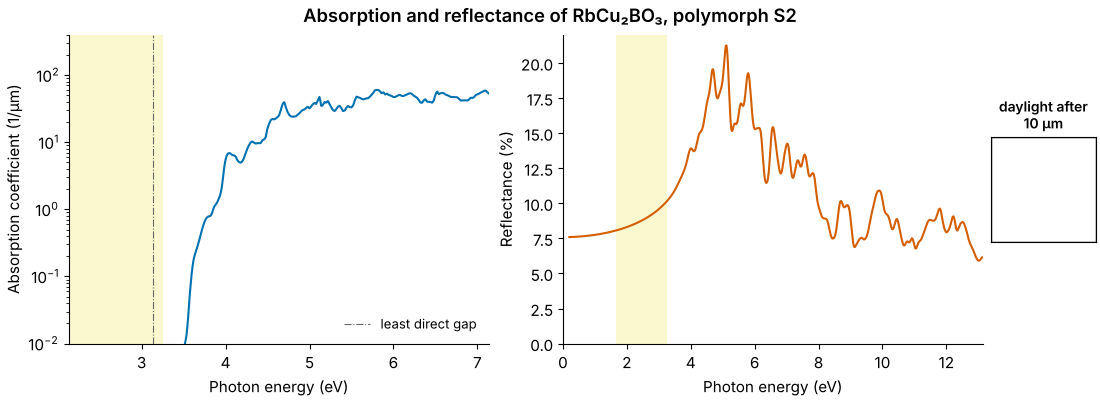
The absorption coefficient of the mean permittivity (left), and the reflectance face on as a mean over polarisations, smoothed by 0.05 eV (middle), moved up by 1.13 eV to HSE06's gap. Yellow marks the visible range. The square is the colour of daylight after 10 µm of the crystal, with no loss to reflection.

Daylight that has passed 10 µm of the crystal has the CIELAB coordinates L* 100, a* 0, b* 0, which is colourless. With no shift it has L* 96, a* -16, b* 121, which is yellow. Daylight and the eye are the CIE's standards, D65 and the observer of 1931. Excitons, which are left out, absorb below the gap, and so could colour it.

These are the most prominent peaks of the mean ε₂ between bands below 13 eV, after smoothing by 0.1 eV. The shares are those of the transitions within 0.25 eV of each, by the shells on which they start and end.

| Energy (eV) | ε₂ | Largest shares |
| --- | --- | --- |
| 5.08 | 2.94 | Cu d → Cu d 21%, Cu d → Cu p 19% and Cu d → O p 16% |
| 5.76 | 3.39 | Cu d → Cu d 21%, Cu d → Cu p 20% and Cu d → O p 16% |
| 7.42 | 2.47 | Cu d → O p 13%, O p → Cu d 13% and Cu d → Cu d 11% |
| 8.76 | 1.87 | O p → Cu d 13%, Cu d → Cu p 10% and Cu d → O p 9% |
| 9.84 | 1.98 | O p → O p 11%, Cu d → Rb d 10% and O p → Cu d 10% |
| 11.74 | 1.71 | O p → Rb d 12%, Cu d → Rb d 12% and O p → O p 11% |

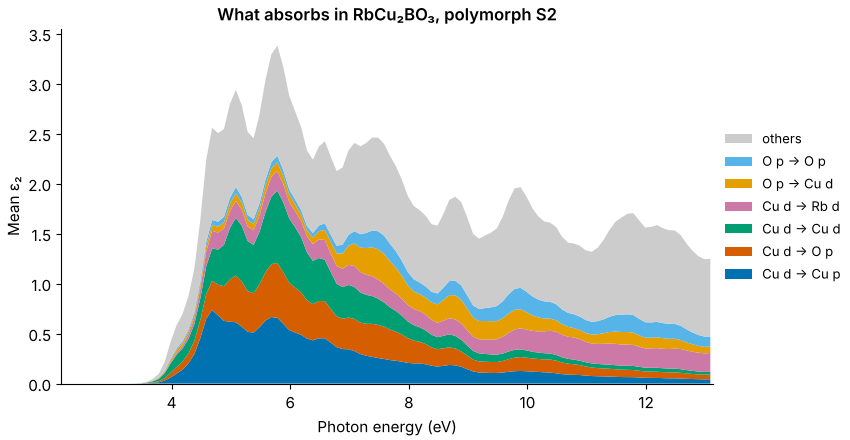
The mean ε₂, moved up by 1.13 eV to HSE06's gap, smoothed by 0.1 eV and split by the shells on which its transitions start and end. The shares are those at the coarser mesh's points, by the states' weights in the atoms' spheres.

#### Energy loss and films

A fast electron loses energy in proportion to −Im(1/ε), which peaks at a plasmon, where ε₁ passes through zero. A peak at which ε₁ stays far from zero comes from transitions between bands, and the main plasmon can lie above the range shown. Local fields, which are left out, move such peaks, and transitions above 30 eV count here only by their static part. The curve is highest near the end of its range, and isn't reliable there, since local fields can damp such a rise strongly and the calculated bands are running out.

A free-standing film of thickness d passes the share |(1 − r²) e^(iδ) / (1 − r² e^(2iδ))|² of the light, with r = (√ε − 1)/(√ε + 1) and δ = 2π √ε d/λ. The table gives it in %, for the mean permittivity.

| Wavelength (nm) | 50 nm | 200 nm | 1000 nm |
| --- | --- | --- | --- |
| 193 | 12.5 | 0.0 | 0.0 |
| 248 | 16.3 | 0.1 | 0.0 |
| 355 | 65.2 | 79.2 | 82.9 |
| 405 | 67.8 | 94.2 | 69.1 |
| 486 | 72.9 | 70.1 | 72.6 |
| 589 | 78.6 | 84.7 | 90.6 |
| 656 | 81.5 | 96.4 | 71.9 |
| 1064 | 91.5 | 78.4 | 78.0 |
| 1550 | 95.7 | 73.8 | 82.2 |
| 2500 | 98.3 | 82.3 | 75.1 |

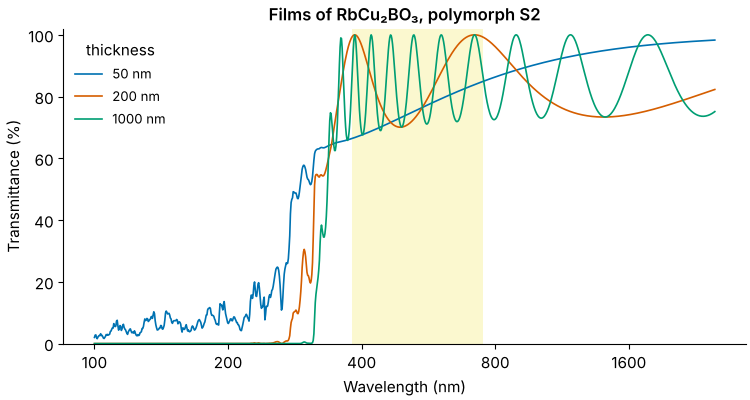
The transmittance of free-standing films of fine grains, with their interference fringes, moved up by 1.13 eV to HSE06's gap. Yellow marks the visible range.

#### Refractive index

Under the gap the principal indices are the roots of the tensor's eigenvalues, and the birefringence is the greatest less the least. The lattice's part, which lowers the index in the infrared, is left out.

| Wavelength (nm) | Least | Middle | Greatest | Mean | Birefringence |
| --- | --- | --- | --- | --- | --- |
| 486 | 1.769 | 1.817 | 1.959 | 1.848 | 0.190 |
| 589 | 1.741 | 1.791 | 1.915 | 1.816 | 0.173 |
| 656 | 1.731 | 1.782 | 1.898 | 1.804 | 0.168 |
| 1064 | 1.706 | 1.759 | 1.861 | 1.775 | 0.155 |
| 1550 | 1.699 | 1.752 | 1.851 | 1.767 | 0.152 |
| 2500 | 1.695 | 1.748 | 1.845 | 1.763 | 0.150 |
| 5000 | 1.693 | 1.747 | 1.842 | 1.761 | 0.149 |

The Abbe number is (n₅₈₉ − 1)/(n₄₈₆ − n₆₅₆) = 0.8157/0.04472 = 18. Infrared phonons and excitons, which are missing, would both lower it.

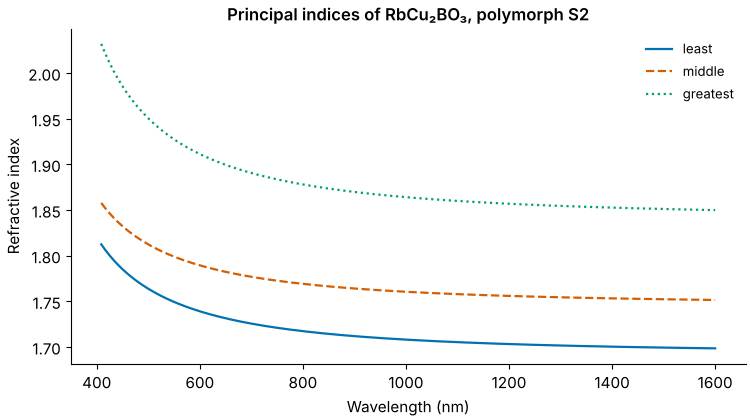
The three principal refractive indices where the crystal doesn't absorb by direct transitions, moved up by 1.13 eV to HSE06's gap. The lattice's part is left out.

Up to 2.35 eV the mean permittivity fits Sellmeier's form n² = 1.9346 + 1.1669 λ²/(λ² − 0.05088), with λ in µm, and misses by 5.4e-05 as a root mean square. From it come the group index, n − λ dn/dλ, and the dispersion of the group velocity, λ³/(2πc²) d²n/dλ². The lattice's part, which turns the dispersion negative in the infrared, is left out.

| Wavelength (nm) | Index | Group index | Dispersion (fs²/mm) |
| --- | --- | --- | --- |
| 589 | 1.817 | 1.947 | 488 |
| 656 | 1.805 | 1.903 | 398 |
| 1064 | 1.777 | 1.809 | 193 |
| 1550 | 1.768 | 1.783 | 123 |
| 2500 | 1.764 | 1.769 | 73 |

#### Excitons

The gap is indirect, so this is the exciton between the two band edges, and not the one that light makes directly. The band structure's run gave the edges' curvatures along x, y and z, as inverse masses in units of the free electron's: 1.302, 0.609, 0.273 for holes and 0.892, 1.491, 0.556 for electrons. Their means are 0.728 and 0.980, so the reduced mass is μ = 1/(0.728 + 0.980) = 0.586. With the electronic permittivity ε = 3.10, the hydrogen model binds an exciton by 13.606 eV × μ/ε² = 828 meV, at a radius of 0.529 Å × ε/μ = 2.8 Å. That radius is under 8 Å, the least at which the model is trusted here, so the number only says that the exciton is tightly bound.

#### As a solar absorber

A film of thickness d with a mirror behind it absorbs the share 1 − exp(−2αd) of each energy in the standard spectrum AM1.5G (ASTM G173, 1000 W/m²), which gives its short-circuit current J. Its dark current is taken as the emission of a perfect absorber with its gap of 3.0636 eV, without spin–orbit coupling, at 300 K: J₀ = 2πq (kT)³ (x² + 2x + 2) exp(−x)/(h³c²) = 1.34e-45 mA/cm², with q the electron's charge and x the gap over kT. So a weak edge lowers the current, and isn't allowed to raise the open-circuit voltage, V = kT ln(J/J₀ + 1)/q. The efficiency is the greatest power on the diode's curve, J × V × the fill factor, over the sunlight's. All the sunlight above the gap would give 1.5 mA/cm² and 3.9%, which is Shockley and Queisser's limit. Defects, reflection and transport are left out.

| Thickness (nm) | J (mA/cm²) | Share of the light above the gap (%) | V (V) | Fill factor | Efficiency (%) |
| --- | --- | --- | --- | --- | --- |
| 50 | 0.02 | 1 | 2.571 | 0.944 | 0.1 |
| 100 | 0.04 | 3 | 2.587 | 0.944 | 0.1 |
| 200 | 0.07 | 5 | 2.602 | 0.945 | 0.2 |
| 500 | 0.13 | 9 | 2.619 | 0.945 | 0.3 |
| 1000 | 0.20 | 13 | 2.629 | 0.945 | 0.5 |
| 2000 | 0.26 | 17 | 2.637 | 0.945 | 0.7 |
| 5000 | 0.33 | 22 | 2.643 | 0.945 | 0.8 |

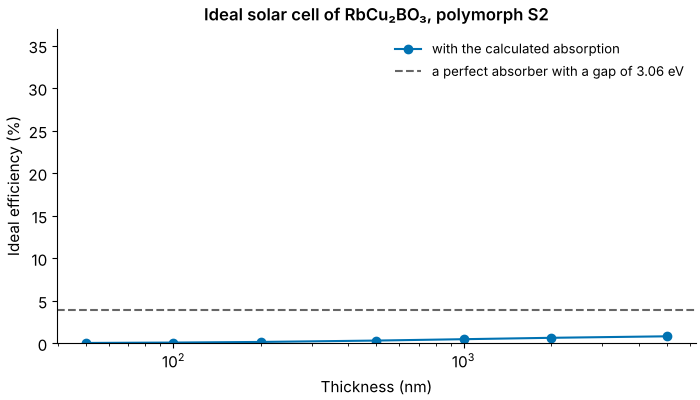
An ideal solar cell's efficiency against the film's thickness, with two passes of the light and a perfect absorber's dark current.

#### Error bars

Each value was found again from the coarser mesh's spectrum, and with the gap raised by its own error bar. Its error bar is the root of the sum of the two changes' squares. That covers the sampling of the Brillouin zone alone. The last column has each value with r²SCAN+rVV10's own gap, and so shows how much it hangs on the functional. Neither covers excitons, local fields or the lattice's motion.

|  | Finer mesh | Coarser mesh | Gap raised by its error bar | ± | With no shift |
| --- | --- | --- | --- | --- | --- |
| Mean electronic permittivity after the shift | 3.101 | 3.093 | 3.100 | 0.009 | 3.456 |
| Least principal permittivity | 2.865 | 2.855 | 2.864 | 0.010 | 3.171 |
| Greatest principal permittivity | 3.391 | 3.385 | 3.389 | 0.006 | 3.837 |
| Mean index at 589 nm | 1.8157 | 1.8130 | 1.8153 | 0.0027 | – |
| Birefringence at 589 nm without local fields | 0.1734 | 0.1753 | 0.1732 | 0.0020 | – |
| Abbe number | 18.2 | 18.2 | 18.3 | 0.0 | – |
| Energy at which absorption first reaches 1 per µm (eV) | 3.853 | 3.816 | 3.856 | 0.037 | 2.786 |
| Absorption 0.5 eV above the least direct gap (1/µm) | 0.21 | 0.19 | 0.21 | 0.02 | 0.14 |
| Absorption 1 eV above the least direct gap (1/µm) | 5.61 | 6.67 | 5.54 | 1.06 | 3.91 |
| Ideal solar efficiency of a 500 nm film (%) | 0.33 | 0.40 | 0.32 | 0.07 | 6.22 |
| Ideal solar efficiency of a 2 µm film (%) | 0.66 | 0.84 | 0.64 | 0.19 | 8.64 |
| Solar limit of a perfect absorber with the same gap (%) | 3.88 | 3.88 | 3.84 | 0.05 | 24.35 |
| Reflectance at 589 nm (%) | 8.40 | 8.36 | 8.39 | 0.04 | 10.77 |

The error bar of HSE06's gaps is the 0.0041 eV between its two meshes, and covers the mesh alone.

#### Limits

The least gap is 0.07 eV under the least direct one, and absorption between the two, which needs a phonon, is left out.

HSE06's own direct gap is as low as 3.06 eV at its few points, so the single shift's 3.13 eV is too high.

The shift rests on HSE06. Another hybrid can give another gap, which the error bars don't cover.

The exciton's radius is too small for the hydrogen model, so its binding is only a rough size.

Local fields differ between the axes, so they can change the birefringence by far more than its error bar here. A self-consistent response to a field includes them, and this spectrum doesn't.



Further known sources of error: the limited number of empty bands.

## Carrier masses of RbCu2BO3 (S2)

The bands are VASP's, in r²SCAN, with a Hubbard U where the polymorph has one.

The values are those of state S2, which stands for the polymorph.

### The bands

The cell, in Å, is the one relaxed in r²SCAN+rVV10, with 28 atoms. Tensors below are in its Cartesian frame, directions in square brackets are the nearest short multiples of its vectors, within 8°, and k-points are fractions of its reciprocal vectors.

```
    0.0000     0.0000     4.1216
    9.9146     0.0000     0.0000
    0.0000    11.4769     0.0000
```

The density was found in r²SCAN without spin–orbit coupling, in VASP, with plane waves to 500 eV on a 6×3×3 mesh. rVV10, which serves the forces, is left out.

VASP printed these iterations, with the energy, its change and the residuals:

```
       N       E                     dE             d eps       ncg     rms          rms(c)
DAV:   1    -0.295643267597E+03   -0.29564E+03   -0.41919E+00  5520   0.152E+01    0.150E+01
DAV:   2    -0.295595593994E+03    0.47674E-01   -0.24576E+00  4890   0.170E+01    0.437E+00
DAV:   3    -0.295544244833E+03    0.51349E-01   -0.94061E-01  5270   0.106E+01    0.431E+00
DAV:   4    -0.295532624292E+03    0.11621E-01   -0.19991E-01  5370   0.507E+00    0.446E+00
DAV:   5    -0.295540231394E+03   -0.76071E-02   -0.71703E-02  7550   0.144E+00    0.617E+00
DAV:   6    -0.295540582048E+03   -0.35065E-03   -0.12908E-02  7520   0.593E-01    0.114E+01
DAV:   7    -0.295541544883E+03   -0.96283E-03   -0.41588E-02  5480   0.180E+00    0.300E+00
DAV:   8    -0.295541144223E+03    0.40066E-03   -0.73610E-03  6850   0.747E-01    0.218E+00
DAV:   9    -0.295540797308E+03    0.34692E-03   -0.29512E-03  5980   0.470E-01    0.209E-01
DAV:  10    -0.295540791327E+03    0.59809E-05   -0.69342E-04  5340   0.193E-01    0.423E-01
DAV:  11    -0.295540767363E+03    0.23963E-04   -0.10914E-04  3020   0.990E-02    0.170E-01
DAV:  12    -0.295540786795E+03   -0.19432E-04   -0.63286E-05  2600   0.581E-02    0.893E-02
DAV:  13    -0.295540785998E+03    0.79667E-06   -0.30181E-05  2560   0.426E-02
   1 F= -.29554079E+03 E0= -.29554079E+03  d E =-.131929E-17
```

Transport needs the bands' slopes within a few kT of each edge, which a uniform mesh smooths over where a valley is narrow. So the levels were found on a 10×4×4 mesh, and its spacing was then halved, up to three times, wherever a band bends sharply near an edge. That gave 172 distinct k-points, 54 of them on the uniform mesh. 11 valence and 4 conduction bands come within 1.2 eV of the edges, and BoltzTraP2 fitted each by a Fourier series that reaches 85 Å in real space. The density, the levels and the fit took 955 s on 60 CPUs (Intel Xeon).

These are the levels in eV that VASP returned at the 160 k-points that come nearest to either edge, with the nearest first. V1 is the highest valence level and C1 the lowest conduction level.

| k | V3 | V2 | V1 | C1 | C2 | C3 |
| --- | --- | --- | --- | --- | --- | --- |
| (0.5, 0, 0) | 1.1716 | 1.5193 | 1.8915 | 3.9549 | 4.8987 | 5.0966 |
| (0, 0, 0) | 1.1374 | 1.3364 | 1.6949 | 3.8667 | 4.5951 | 4.8517 |
| (0.45, 0, 0) | 1.1706 | 1.5138 | 1.8856 | 3.9726 | 4.9178 | 5.0895 |
| (0.5, 0, 0.125) | 1.1682 | 1.5389 | 1.8807 | 3.9804 | 4.8233 | 5.1003 |
| (0.05, 0, 0) | 1.1382 | 1.3404 | 1.6988 | 3.8785 | 4.6103 | 4.8564 |
| (0.45, 0, 0.125) | 1.1674 | 1.5335 | 1.8748 | 3.9980 | 4.8402 | 5.0965 |
| (0, 0.125, 0) | 1.1363 | 1.3130 | 1.6582 | 3.8878 | 4.5456 | 4.8715 |
| (0.4, 0, 0) | 1.1683 | 1.4985 | 1.8690 | 4.0144 | 4.9624 | 5.0784 |
| (0, 0, 0.125) | 1.1368 | 1.3554 | 1.6844 | 3.8931 | 4.6155 | 4.7712 |
| (0.5, 0.125, 0) | 1.1621 | 1.4962 | 1.8608 | 3.9831 | 4.8784 | 5.0355 |
| (0.05, 0.125, 0) | 1.1369 | 1.3169 | 1.6622 | 3.8993 | 4.5576 | 4.8810 |
| (0.4, 0, 0.125) | 1.1654 | 1.5182 | 1.8583 | 4.0395 | 4.8791 | 5.0918 |
| (0.45, 0.125, 0) | 1.1614 | 1.4906 | 1.8548 | 4.0002 | 4.8991 | 5.0203 |
| (0.05, 0, 0.125) | 1.1376 | 1.3594 | 1.6883 | 3.9049 | 4.6307 | 4.7796 |
| (0.5, 0.125, 0.125) | 1.1592 | 1.5152 | 1.8502 | 4.0084 | 4.8228 | 5.0229 |
| (0.5, 0, 0.25) | 1.1583 | 1.5911 | 1.8490 | 4.0547 | 4.6660 | 5.1450 |
| (0.1, 0, 0) | 1.1407 | 1.3520 | 1.7104 | 3.9114 | 4.6547 | 4.8697 |
| (0, 0.125, 0.125) | 1.1357 | 1.3313 | 1.6481 | 3.9139 | 4.5614 | 4.7988 |
| (0.45, 0.125, 0.125) | 1.1586 | 1.5096 | 1.8442 | 4.0252 | 4.8420 | 5.0107 |
| (0.35, 0, 0) | 1.1648 | 1.4759 | 1.8441 | 4.0538 | 4.9861 | 5.0668 |
| (0.45, 0, 0.25) | 1.1579 | 1.5857 | 1.8433 | 4.0719 | 4.6816 | 5.1419 |
| (0.4, 0.125, 0) | 1.1597 | 1.4749 | 1.8377 | 4.0400 | 4.9512 | 4.9826 |
| (0.35, 0, 0.125) | 1.1622 | 1.4955 | 1.8335 | 4.0787 | 4.9091 | 5.0813 |
| (0.05, 0.125, 0.125) | 1.1362 | 1.3352 | 1.6522 | 3.9254 | 4.5731 | 4.8102 |
| (0.4, 0.125, 0.125) | 1.1571 | 1.4939 | 1.8271 | 4.0649 | 4.8877 | 4.9817 |
| (0.4, 0, 0.25) | 1.1566 | 1.5703 | 1.8269 | 4.1126 | 4.7184 | 5.1381 |
| (0.1, 0.125, 0) | 1.1386 | 1.3282 | 1.6742 | 3.9316 | 4.5925 | 4.9082 |
| (0.1, 0, 0.125) | 1.1399 | 1.3710 | 1.6999 | 3.9378 | 4.6754 | 4.8015 |
| (0.5, 0.125, 0.25) | 1.1500 | 1.5659 | 1.8190 | 4.0816 | 4.6794 | 5.0563 |
| (0.3, 0, 0) | 1.1601 | 1.4490 | 1.8143 | 4.0676 | 4.9699 | 5.0482 |
| (0.45, 0.125, 0.25) | 1.1497 | 1.5603 | 1.8130 | 4.0982 | 4.6956 | 5.0471 |
| (0.35, 0.125, 0) | 1.1568 | 1.4519 | 1.8120 | 4.0768 | 4.9226 | 5.0212 |
| (0, 0.25, 0) | 1.1331 | 1.2538 | 1.5569 | 3.9489 | 4.4323 | 4.9142 |
| (0.3, 0, 0.125) | 1.1581 | 1.4684 | 1.8037 | 4.0926 | 4.9088 | 5.0577 |
| (0.35, 0, 0.25) | 1.1547 | 1.5474 | 1.8023 | 4.1512 | 4.7522 | 5.1210 |
| (0.35, 0.125, 0.125) | 1.1547 | 1.4709 | 1.8015 | 4.1014 | 4.9009 | 4.9792 |
| (0.1, 0.125, 0.125) | 1.1378 | 1.3466 | 1.6642 | 3.9576 | 4.6069 | 4.8418 |
| (0.15, 0, 0) | 1.1444 | 1.3702 | 1.7291 | 3.9585 | 4.7259 | 4.8903 |
| (0.5, 0, 0.375) | 1.1425 | 1.6610 | 1.7987 | 4.1712 | 4.4902 | 5.2244 |
| (0.05, 0.25, 0) | 1.1330 | 1.2575 | 1.5612 | 3.9598 | 4.4417 | 4.9276 |
| (0.4, 0.125, 0.25) | 1.1489 | 1.5446 | 1.7962 | 4.1371 | 4.7332 | 5.0266 |
| (0.45, 0, 0.375) | 1.1424 | 1.6555 | 1.7930 | 4.1878 | 4.5058 | 5.2169 |
| (0, 0, 0.25) | 1.1350 | 1.4058 | 1.6536 | 3.9701 | 4.6069 | 4.6681 |
| (0, 0.25, 0.125) | 1.1315 | 1.2695 | 1.5480 | 3.9739 | 4.4478 | 4.8444 |
| (0.25, 0, 0) | 1.1548 | 1.4208 | 1.7832 | 4.0500 | 4.9310 | 4.9431 |
| (0.3, 0.125, 0) | 1.1532 | 1.4247 | 1.7813 | 4.0883 | 4.8577 | 5.0614 |
| (0.15, 0.125, 0) | 1.1412 | 1.3462 | 1.6936 | 3.9780 | 4.6464 | 4.9494 |
| (0.4, 0, 0.375) | 1.1424 | 1.6399 | 1.7769 | 4.2274 | 4.5430 | 5.2078 |
| (0.05, 0, 0.25) | 1.1357 | 1.4097 | 1.6576 | 3.9818 | 4.6173 | 4.6834 |
| (0.5, 0.25, 0) | 1.1367 | 1.4412 | 1.7745 | 4.0656 | 4.7515 | 4.9980 |
| (0.05, 0.25, 0.125) | 1.1314 | 1.2732 | 1.5523 | 3.9847 | 4.4570 | 4.8572 |
| (0.15, 0, 0.125) | 1.1436 | 1.3893 | 1.7187 | 3.9847 | 4.7468 | 4.8302 |
| (0.3, 0, 0.25) | 1.1518 | 1.5200 | 1.7728 | 4.1653 | 4.7629 | 5.0839 |
| (0.25, 0, 0.125) | 1.1532 | 1.4401 | 1.7727 | 4.0753 | 4.8886 | 4.9520 |
| (0.3, 0.125, 0.125) | 1.1514 | 1.4436 | 1.7710 | 4.1130 | 4.8520 | 5.0032 |
| (0.35, 0.125, 0.25) | 1.1475 | 1.5213 | 1.7709 | 4.1732 | 4.7635 | 5.0065 |
| (0.5, 0.125, 0.375) | 1.1345 | 1.6341 | 1.7694 | 4.1964 | 4.5095 | 5.1276 |
| (0, 0.125, 0.25) | 1.1329 | 1.3799 | 1.6186 | 3.9895 | 4.5661 | 4.6873 |
| (0.1, 0.25, 0) | 1.1328 | 1.2684 | 1.5741 | 3.9904 | 4.4689 | 4.9654 |
| (0.45, 0.125, 0.375) | 1.1346 | 1.6285 | 1.7635 | 4.2125 | 4.5251 | 5.1171 |
| (0.05, 0.125, 0.25) | 1.1334 | 1.3838 | 1.6227 | 4.0010 | 4.5761 | 4.7012 |
| (0.15, 0.125, 0.125) | 1.1404 | 1.3646 | 1.6835 | 4.0037 | 4.6587 | 4.8875 |
| (0.2, 0, 0) | 1.1494 | 1.3938 | 1.7540 | 4.0091 | 4.8196 | 4.9155 |
| (0.35, 0, 0.375) | 1.1419 | 1.6166 | 1.7526 | 4.2652 | 4.5786 | 5.1854 |
| (0.4, 0.25, 0) | 1.1362 | 1.4182 | 1.7494 | 4.1150 | 4.7688 | 4.9889 |
| (0.25, 0.125, 0) | 1.1491 | 1.3964 | 1.7493 | 4.0692 | 4.7862 | 5.0434 |
| (0.4, 0.125, 0.375) | 1.1348 | 1.6125 | 1.7470 | 4.2505 | 4.5615 | 5.0950 |
| (0.1, 0, 0.25) | 1.1376 | 1.4213 | 1.6693 | 4.0144 | 4.6451 | 4.7283 |
| (0.2, 0, 0.125) | 1.1482 | 1.4129 | 1.7435 | 4.0349 | 4.8408 | 4.8605 |
| (0.1, 0.25, 0.125) | 1.1313 | 1.2841 | 1.5651 | 4.0152 | 4.4839 | 4.8922 |
| (0.25, 0, 0.25) | 1.1482 | 1.4912 | 1.7419 | 4.1490 | 4.7491 | 5.0045 |
| (0.3, 0.125, 0.25) | 1.1453 | 1.4936 | 1.7406 | 4.1849 | 4.7626 | 4.9818 |
| (0.25, 0.125, 0.125) | 1.1477 | 1.4150 | 1.7391 | 4.0943 | 4.7887 | 4.9861 |
| (0.5, 0.25, 0.25) | 1.1273 | 1.5006 | 1.7347 | 4.1600 | 4.7027 | 4.8968 |
| (0.5, 0, 0.5) | 1.1219 | 1.7338 | 1.7338 | 4.3203 | 4.3203 | 5.3260 |
| (0.2, 0.125, 0) | 1.1449 | 1.3695 | 1.7192 | 4.0281 | 4.7134 | 4.9989 |
| (0.45, 0, 0.5) | 1.1221 | 1.7281 | 1.7281 | 4.3364 | 4.3364 | 5.3009 |
| (0.1, 0.125, 0.25) | 1.1347 | 1.3952 | 1.6346 | 4.0329 | 4.6042 | 4.7408 |
| (0.3, 0, 0.375) | 1.1408 | 1.5886 | 1.7236 | 4.2796 | 4.5923 | 5.1267 |
| (0.15, 0.25, 0) | 1.1327 | 1.2858 | 1.5949 | 4.0347 | 4.5115 | 5.0128 |
| (0.35, 0.125, 0.375) | 1.1348 | 1.5888 | 1.7221 | 4.2858 | 4.5945 | 5.0701 |
| (0, 0.375, 0) | 1.1280 | 1.2078 | 1.4144 | 4.0439 | 4.2977 | 4.9483 |
| (0.2, 0, 0.25) | 1.1443 | 1.4637 | 1.7129 | 4.1097 | 4.7194 | 4.8943 |
| (0.4, 0, 0.5) | 1.1230 | 1.7123 | 1.7123 | 4.3746 | 4.3746 | 5.2773 |
| (0, 0.25, 0.25) | 1.1258 | 1.3115 | 1.5220 | 4.0459 | 4.4755 | 4.7222 |
| (0.4, 0.25, 0.25) | 1.1277 | 1.4779 | 1.7101 | 4.2087 | 4.7731 | 4.8432 |
| (0.2, 0.125, 0.125) | 1.1438 | 1.3880 | 1.7090 | 4.0535 | 4.7218 | 4.9397 |
| (0.25, 0.125, 0.25) | 1.1426 | 1.4646 | 1.7090 | 4.1669 | 4.7336 | 4.9350 |
| (0.5, 0.125, 0.5) | 1.1137 | 1.7055 | 1.7055 | 4.3431 | 4.3431 | 5.2145 |
| (0.05, 0.375, 0) | 1.1271 | 1.2116 | 1.4191 | 4.0539 | 4.3064 | 4.9614 |
| (0.45, 0.125, 0.5) | 1.1141 | 1.6998 | 1.6998 | 4.3588 | 4.3588 | 5.1974 |
| (0.15, 0.25, 0.125) | 1.1313 | 1.3016 | 1.5857 | 4.0594 | 4.5259 | 4.9403 |
| (0.15, 0, 0.25) | 1.1406 | 1.4398 | 1.6881 | 4.0606 | 4.6821 | 4.8002 |
| (0.25, 0, 0.375) | 1.1391 | 1.5592 | 1.6930 | 4.2644 | 4.5794 | 5.0575 |
| (0.3, 0.125, 0.375) | 1.1342 | 1.5605 | 1.6924 | 4.2976 | 4.6037 | 5.0326 |
| (0, 0.375, 0.125) | 1.1243 | 1.2160 | 1.4076 | 4.0671 | 4.3159 | 4.8852 |
| (0.3, 0.25, 0) | 1.1347 | 1.3651 | 1.6887 | 4.1489 | 4.6890 | 5.0717 |
| (0.35, 0, 0.5) | 1.1241 | 1.6885 | 1.6885 | 4.4114 | 4.4114 | 5.2492 |
| (0.4, 0.125, 0.5) | 1.1154 | 1.6835 | 1.6835 | 4.3958 | 4.3958 | 5.1671 |
| (0.05, 0.375, 0.125) | 1.1235 | 1.2197 | 1.4122 | 4.0771 | 4.3246 | 4.8978 |
| (0.15, 0.125, 0.25) | 1.1369 | 1.4134 | 1.6539 | 4.0785 | 4.6450 | 4.8000 |
| (0.1, 0.375, 0) | 1.1248 | 1.2228 | 1.4327 | 4.0821 | 4.3318 | 4.9965 |
| (0.2, 0.25, 0) | 1.1330 | 1.3088 | 1.6222 | 4.0836 | 4.5658 | 5.0523 |
| (0.1, 0.25, 0.25) | 1.1258 | 1.3264 | 1.5388 | 4.0870 | 4.5103 | 4.7701 |
| (0, 0, 0.375) | 1.1310 | 1.4728 | 1.6050 | 4.0907 | 4.4223 | 4.7320 |
| (0.2, 0, 0.375) | 1.1370 | 1.5312 | 1.6642 | 4.2271 | 4.5471 | 4.9519 |
| (0.25, 0.125, 0.375) | 1.1331 | 1.5309 | 1.6613 | 4.2806 | 4.5861 | 4.9733 |
| (0.3, 0, 0.5) | 1.1249 | 1.6600 | 1.6600 | 4.4258 | 4.4258 | 5.1681 |
| (0.35, 0.125, 0.5) | 1.1167 | 1.6592 | 1.6592 | 4.4302 | 4.4302 | 5.1365 |
| (0.05, 0, 0.375) | 1.1314 | 1.4768 | 1.6090 | 4.1023 | 4.4335 | 4.7468 |
| (0.1, 0.375, 0.125) | 1.1216 | 1.2309 | 1.4256 | 4.1053 | 4.3499 | 4.9323 |
| (0.3, 0.25, 0.25) | 1.1277 | 1.4247 | 1.6507 | 4.2422 | 4.7183 | 4.8923 |
| (0, 0.125, 0.375) | 1.1273 | 1.4445 | 1.5719 | 4.1078 | 4.4265 | 4.7140 |
| (0.15, 0, 0.375) | 1.1347 | 1.5070 | 1.6395 | 4.1796 | 4.5051 | 4.8606 |
| (0.05, 0.125, 0.375) | 1.1276 | 1.4484 | 1.5759 | 4.1191 | 4.4373 | 4.7275 |
| (0.15, 0.375, 0) | 1.1215 | 1.2412 | 1.4546 | 4.1239 | 4.3711 | 5.0434 |
| (0.2, 0.125, 0.375) | 1.1316 | 1.5028 | 1.6319 | 4.2425 | 4.5505 | 4.9001 |
| (0.3, 0.125, 0.5) | 1.1179 | 1.6302 | 1.6302 | 4.4414 | 4.4414 | 5.0928 |
| (0.25, 0, 0.5) | 1.1252 | 1.6300 | 1.6300 | 4.4121 | 4.4121 | 5.0754 |
| (0.5, 0.25, 0.5) | 1.0927 | 1.6277 | 1.6277 | 4.4092 | 4.4092 | 5.0380 |
| (0.1, 0, 0.375) | 1.1327 | 1.4884 | 1.6207 | 4.1344 | 4.4638 | 4.7906 |
| (0.15, 0.375, 0.125) | 1.1186 | 1.2490 | 1.4473 | 4.1469 | 4.3890 | 4.9793 |
| (0.1, 0.125, 0.375) | 1.1285 | 1.4600 | 1.5878 | 4.1506 | 4.4667 | 4.7667 |
| (0.15, 0.125, 0.375) | 1.1299 | 1.4786 | 1.6068 | 4.1952 | 4.5075 | 4.8270 |
| (0.4, 0.25, 0.5) | 1.0955 | 1.6043 | 1.6043 | 4.4577 | 4.4577 | 5.0040 |
| (0.2, 0, 0.5) | 1.1250 | 1.6015 | 1.6015 | 4.3770 | 4.3770 | 4.9843 |
| (0, 0.25, 0.375) | 1.1162 | 1.3681 | 1.4806 | 4.1571 | 4.4280 | 4.6774 |
| (0.25, 0.125, 0.5) | 1.1186 | 1.5998 | 1.5998 | 4.4251 | 4.4251 | 5.0284 |
| (0, 0.5, 0) | 1.1217 | 1.2711 | 1.2711 | 4.1637 | 4.1637 | 4.9608 |
| (0.05, 0.25, 0.375) | 1.1163 | 1.3720 | 1.4848 | 4.1677 | 4.4377 | 4.6895 |
| (0.2, 0.25, 0.25) | 1.1266 | 1.3676 | 1.5858 | 4.1785 | 4.6012 | 4.8669 |
| (0.05, 0.5, 0) | 1.1203 | 1.2756 | 1.2756 | 4.1729 | 4.1729 | 4.9739 |
| (0.15, 0, 0.5) | 1.1246 | 1.5770 | 1.5770 | 4.3319 | 4.3319 | 4.9036 |
| (0, 0.5, 0.125) | 1.1153 | 1.2687 | 1.2687 | 4.1847 | 4.1847 | 4.9148 |
| (0.2, 0.125, 0.5) | 1.1188 | 1.5710 | 1.5710 | 4.3887 | 4.3887 | 4.9533 |
| (0.05, 0.5, 0.125) | 1.1140 | 1.2731 | 1.2731 | 4.1939 | 4.1939 | 4.9272 |
| (0.1, 0.5, 0) | 1.1163 | 1.2888 | 1.2888 | 4.1991 | 4.1991 | 5.0099 |
| (0.1, 0, 0.5) | 1.1240 | 1.5582 | 1.5582 | 4.2882 | 4.2882 | 4.8409 |
| (0.3, 0.25, 0.5) | 1.0999 | 1.5483 | 1.5483 | 4.4865 | 4.4865 | 4.9679 |
| (0.05, 0, 0.5) | 1.1236 | 1.5465 | 1.5465 | 4.2567 | 4.2567 | 4.8015 |
| (0.15, 0.125, 0.5) | 1.1186 | 1.5463 | 1.5463 | 4.3433 | 4.3433 | 4.8813 |
| (0, 0, 0.5) | 1.1234 | 1.5425 | 1.5425 | 4.2452 | 4.2452 | 4.7880 |
| (0.1, 0.5, 0.125) | 1.1103 | 1.2861 | 1.2861 | 4.2200 | 4.2200 | 4.9615 |
| (0.1, 0.125, 0.5) | 1.1182 | 1.5275 | 1.5275 | 4.3002 | 4.3002 | 4.8232 |
| (0, 0.375, 0.375) | 1.1001 | 1.2757 | 1.3562 | 4.2318 | 4.3945 | 4.6696 |
| (0.15, 0.5, 0) | 1.1103 | 1.3103 | 1.3103 | 4.2388 | 4.2388 | 5.0590 |
| (0.05, 0.375, 0.375) | 1.0998 | 1.2795 | 1.3604 | 4.2416 | 4.4032 | 4.6811 |
| (0.05, 0.125, 0.5) | 1.1180 | 1.5157 | 1.5157 | 4.2694 | 4.2694 | 4.7859 |
| (0, 0.5, 0.25) | 1.0997 | 1.2624 | 1.2624 | 4.2426 | 4.2426 | 4.8140 |
| (0, 0.125, 0.5) | 1.1179 | 1.5117 | 1.5117 | 4.2582 | 4.2582 | 4.7731 |
| (0.5, 0.5, 0) | 1.0711 | 1.5084 | 1.5084 | 4.3639 | 4.3639 | 5.0619 |
| (0.15, 0.5, 0.125) | 1.1048 | 1.3072 | 1.3072 | 4.2595 | 4.2595 | 5.0086 |
| (0.2, 0.25, 0.5) | 1.1024 | 1.4874 | 1.4874 | 4.4209 | 4.4209 | 4.8826 |
| (0.5, 0.5, 0.25) | 1.1012 | 1.4868 | 1.4868 | 4.4423 | 4.4423 | 4.9450 |
| (0.1, 0.5, 0.25) | 1.0961 | 1.2791 | 1.2791 | 4.2775 | 4.2775 | 4.8575 |
| (0.4, 0.5, 0) | 1.0758 | 1.4791 | 1.4791 | 4.3894 | 4.3894 | 5.0454 |
| (0.2, 0.5, 0) | 1.1030 | 1.3390 | 1.3390 | 4.2861 | 4.2861 | 5.1034 |
| (0, 0.25, 0.5) | 1.1032 | 1.4274 | 1.4274 | 4.2939 | 4.2939 | 4.7314 |
| (0.5, 0.5, 0.5) | 1.1592 | 1.4599 | 1.4599 | 4.5861 | 4.5861 | 4.7659 |
| (0.4, 0.5, 0.25) | 1.0816 | 1.4588 | 1.4588 | 4.4718 | 4.4718 | 4.9333 |

BoltzTraP2 returned 1.8915 eV for the valence band's top and 3.8667 eV for the conduction band's bottom. Their difference is a gap of 1.975 eV, against 1.930 eV in the run that relaxed the cell, which had rVV10 and other settings. A semilocal gap is too narrow, and a hybrid functional widens it by mixing in exact exchange. In separate runs in our DFT code, the dielectric-dependent hybrid of r²SCAN made this state's gap 2.295 eV wider than r²SCAN did, so for transport the two sides were moved that much further apart. That matters only for carriers that heat excites across it, and leaves the masses as they are.

A series can swing between its points, so 36 further k-points beside the edges were calculated and kept out of the fit:

| k | V1 calculated | V1 fitted | C1 calculated | C1 fitted |
| --- | --- | --- | --- | --- |
| (0.007, −0.007, 0.011) | 1.6947 | 1.6948 | 3.8672 | 3.8671 |
| (0.005, 0.039, −0.028) | 1.6907 | 1.6913 | 3.8703 | 3.8694 |
| (−0.019, 0.024, 0.071) | 1.6907 | 1.6914 | 3.8777 | 3.8762 |
| (−0.035, 0.102, −0.057) | 1.6701 | 1.6712 | 3.8921 | 3.8904 |
| (0.007, −0.007, 0.261) | 1.6501 | 1.6509 | 3.9791 | 3.9771 |
| (0.005, 0.039, 0.222) | 1.6588 | 1.6575 | 3.9507 | 3.9540 |
| (−0.019, 0.024, 0.321) | 1.6274 | 1.6320 | 4.0360 | 4.0246 |
| (−0.035, 0.102, 0.193) | 1.6480 | 1.6466 | 3.9486 | 3.9527 |
| (0.007, 0.243, 0.011) | 1.5642 | 1.5633 | 3.9447 | 3.9457 |
| (0.005, 0.289, −0.028) | 1.5147 | 1.5208 | 3.9768 | 3.9705 |
| (−0.019, 0.274, 0.071) | 1.5294 | 1.5334 | 3.9744 | 3.9699 |
| (−0.035, 0.352, −0.057) | 1.4427 | 1.4492 | 4.0345 | 4.0277 |
| (0.107, −0.007, 0.011) | 1.7124 | 1.7125 | 3.9177 | 3.9176 |
| (0.105, 0.039, −0.028) | 1.7079 | 1.7085 | 3.9192 | 3.9183 |
| (0.081, 0.024, 0.071) | 1.7003 | 1.7011 | 3.9060 | 3.9044 |
| (0.065, 0.102, −0.057) | 1.6747 | 1.6759 | 3.9055 | 3.9037 |
| (0.307, −0.007, 0.011) | 1.8185 | 1.8185 | 4.0679 | 4.0679 |
| (0.305, 0.039, −0.028) | 1.8137 | 1.8136 | 4.0710 | 4.0709 |
| (0.281, 0.024, 0.071) | 1.7977 | 1.7982 | 4.0732 | 4.0720 |
| (0.265, 0.102, −0.057) | 1.7675 | 1.7677 | 4.0764 | 4.0757 |
| (0.407, −0.007, 0.011) | 1.8717 | 1.8717 | 4.0083 | 4.0082 |
| (0.405, 0.039, −0.028) | 1.8675 | 1.8675 | 4.0136 | 4.0134 |
| (0.381, 0.024, 0.071) | 1.8556 | 1.8561 | 4.0403 | 4.0392 |
| (0.365, 0.102, −0.057) | 1.8285 | 1.8286 | 4.0652 | 4.0647 |
| (0.407, −0.007, 0.261) | 1.8260 | 1.8269 | 4.1147 | 4.1128 |
| (0.405, 0.039, 0.222) | 1.8348 | 1.8330 | 4.0900 | 4.0938 |
| (0.381, 0.024, 0.321) | 1.7909 | 1.7957 | 4.1901 | 4.1793 |
| (0.365, 0.102, 0.193) | 1.8057 | 1.8035 | 4.1186 | 4.1234 |
| (−0.493, −0.007, 0.011) | 1.8911 | 1.8912 | 3.9555 | 3.9556 |
| (−0.495, 0.039, −0.028) | 1.8878 | 1.8878 | 3.9592 | 3.9591 |
| (0.481, 0.024, 0.071) | 1.8860 | 1.8864 | 3.9669 | 3.9658 |
| (0.465, 0.102, −0.057) | 1.8657 | 1.8658 | 3.9879 | 3.9875 |
| (−0.493, −0.007, 0.261) | 1.8452 | 1.8460 | 4.0636 | 4.0616 |
| (−0.495, 0.039, 0.222) | 1.8548 | 1.8531 | 4.0368 | 4.0407 |
| (0.481, 0.024, 0.321) | 1.8206 | 1.8254 | 4.1196 | 4.1086 |
| (0.465, 0.102, 0.193) | 1.8426 | 1.8403 | 4.0424 | 4.0472 |

Over all the bands, weighted by how near each level is to its edge, the root mean square miss is 2.3 meV. The series doesn't overshoot the calculated edges.

### Valleys and band edges

A valley is a minimum of a band's distance from the gap. Minima with a barrier of under 15 meV between them count as one valley, which is placed at a point of symmetry if it holds one, and its depth is that of its lowest point. These lie within 0.3 eV of their edge. Copies are those that symmetry makes, less any that are joined in that way, and more copies or bands hold more carriers at the same energy.

| Carriers | k | Depth (eV) | Copies | Bands |
| --- | --- | --- | --- | --- |
| holes | (0.5, 0, 0) | 0.000 | 1 | 1 |
| holes | (0.5, 0, 0.5) | 0.158 | 1 | 1 |
| electrons | (0, 0, 0) | 0.000 | 1 | 1 |
| electrons | (0.5, 0, 0) | 0.088 | 1 | 1 |
| electrons | (0, 0.5, 0) | 0.297 | 1 | 1 |

The highest valence band is 0.64 eV wide among the calculated points, and the lowest conduction band 0.80 eV.

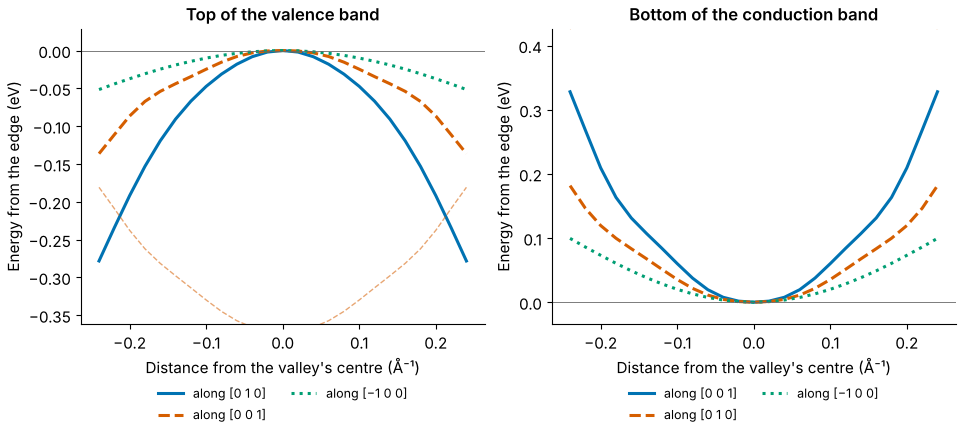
The interpolated bands of RbCu2BO3 (S2) near each edge, in r²SCAN, along the three principal axes of that side's conductivity. Thick lines are the band at the edge, and thin ones any of the next three that come into view. The two panels have their own scales.

The band at the holes' edge, in eV from that edge, through k = (0.5, 0, 0):

| Distance (Å⁻¹) | Along [0 1 0] | Along [0 0 1] | Along [−1 0 0] |
| --- | --- | --- | --- |
| −0.24 | −0.2783 | −0.1364 | −0.0516 |
| −0.22 | −0.2343 | −0.1113 | −0.0442 |
| −0.20 | −0.1919 | −0.0866 | −0.0373 |
| −0.18 | −0.1532 | −0.0673 | −0.0307 |
| −0.16 | −0.1194 | −0.0540 | −0.0246 |
| −0.14 | −0.0907 | −0.0439 | −0.0191 |
| −0.12 | −0.0670 | −0.0345 | −0.0143 |
| −0.10 | −0.0474 | −0.0247 | −0.0100 |
| −0.08 | −0.0312 | −0.0154 | −0.0064 |
| −0.06 | −0.0181 | −0.0079 | −0.0037 |
| −0.04 | −0.0082 | −0.0031 | −0.0017 |
| −0.02 | −0.0020 | −0.0006 | −0.0004 |
| 0.00 | 0.0000 | 0.0000 | 0.0000 |
| 0.02 | −0.0020 | −0.0006 | −0.0004 |
| 0.04 | −0.0082 | −0.0031 | −0.0017 |
| 0.06 | −0.0181 | −0.0079 | −0.0037 |
| 0.08 | −0.0312 | −0.0154 | −0.0064 |
| 0.10 | −0.0474 | −0.0247 | −0.0100 |
| 0.12 | −0.0670 | −0.0345 | −0.0143 |
| 0.14 | −0.0907 | −0.0439 | −0.0191 |
| 0.16 | −0.1194 | −0.0540 | −0.0246 |
| 0.18 | −0.1532 | −0.0673 | −0.0307 |
| 0.20 | −0.1919 | −0.0866 | −0.0373 |
| 0.22 | −0.2343 | −0.1113 | −0.0442 |
| 0.24 | −0.2783 | −0.1364 | −0.0516 |

Its rise is its mean move away from the gap at ±0.04 Å⁻¹, and a parabola has m/mₑ = 3.81 eV Å² × k² over that rise. These masses are the fitted series' at this one point, and the next section's average over all the warm carriers. A rise that is smaller than the fit's miss of 2.3 meV gives only a rough one.

| Along | Rise (meV) | Mass (mₑ) |
| --- | --- | --- |
| [0 1 0] | 8.20 | 0.74 |
| [0 0 1] | 3.10 | 2.0 |
| [−1 0 0] | 1.70 | 3.6 |

The band at the electrons' edge, in eV from that edge, through k = (0, 0, 0):

| Distance (Å⁻¹) | Along [0 0 1] | Along [0 1 0] | Along [−1 0 0] |
| --- | --- | --- | --- |
| −0.24 | 0.3280 | 0.1817 | 0.0995 |
| −0.22 | 0.2682 | 0.1464 | 0.0860 |
| −0.20 | 0.2094 | 0.1195 | 0.0731 |
| −0.18 | 0.1634 | 0.0997 | 0.0606 |
| −0.16 | 0.1313 | 0.0834 | 0.0489 |
| −0.14 | 0.1070 | 0.0676 | 0.0382 |
| −0.12 | 0.0840 | 0.0513 | 0.0286 |
| −0.10 | 0.0602 | 0.0354 | 0.0201 |
| −0.08 | 0.0376 | 0.0216 | 0.0130 |
| −0.06 | 0.0195 | 0.0111 | 0.0074 |
| −0.04 | 0.0077 | 0.0044 | 0.0034 |
| −0.02 | 0.0017 | 0.0010 | 0.0009 |
| 0.00 | 0.0000 | 0.0000 | 0.0000 |
| 0.02 | 0.0017 | 0.0010 | 0.0009 |
| 0.04 | 0.0077 | 0.0044 | 0.0034 |
| 0.06 | 0.0195 | 0.0111 | 0.0074 |
| 0.08 | 0.0376 | 0.0216 | 0.0130 |
| 0.10 | 0.0602 | 0.0354 | 0.0201 |
| 0.12 | 0.0840 | 0.0513 | 0.0286 |
| 0.14 | 0.1070 | 0.0676 | 0.0382 |
| 0.16 | 0.1313 | 0.0834 | 0.0489 |
| 0.18 | 0.1634 | 0.0997 | 0.0606 |
| 0.20 | 0.2094 | 0.1195 | 0.0731 |
| 0.22 | 0.2682 | 0.1464 | 0.0860 |
| 0.24 | 0.3280 | 0.1817 | 0.0995 |

Its rises and masses are found in the same way.

| Along | Rise (meV) | Mass (mₑ) |
| --- | --- | --- |
| [0 0 1] | 7.70 | 0.79 |
| [0 1 0] | 4.40 | 1.4 |
| [−1 0 0] | 3.40 | 1.8 |

### Effective masses

The mass that counts for conduction averages over every valley and band that the carriers occupy. With one time τ between collisions, σ = ne²τ/m, so the calculated σ/τ and n give the tensor 1/m without any knowledge of τ.

For holes at 300 K, BoltzTraP2 returned these densities and conductivities, with σ/τ in 10¹⁶ S/(m s):

| Fermi level into the band (eV) | Holes per cm³ | xx | xy | xz | yy | yz | zz |
| --- | --- | --- | --- | --- | --- | --- | --- |
| −0.220 | 1.18×10¹⁶ | 0.0414 | 0.0000 | 0.0000 | 0.0196 | 0.0000 | 0.0073 |
| −0.200 | 2.55×10¹⁶ | 0.0899 | 0.0000 | 0.0000 | 0.0426 | 0.0000 | 0.0159 |
| −0.180 | 5.52×10¹⁶ | 0.1949 | 0.0000 | 0.0000 | 0.0924 | 0.0000 | 0.0344 |
| −0.160 | 1.20×10¹⁷ | 0.4225 | 0.0000 | 0.0000 | 0.2002 | 0.0000 | 0.0746 |
| −0.140 | 2.59×10¹⁷ | 0.9151 | 0.0000 | 0.0000 | 0.4336 | 0.0000 | 0.1616 |
| −0.120 | 5.61×10¹⁷ | 1.9802 | 0.0000 | 0.0000 | 0.9381 | 0.0000 | 0.3496 |
| −0.100 | 1.21×10¹⁸ | 4.2759 | 0.0000 | 0.0000 | 2.0256 | 0.0000 | 0.7547 |
| −0.080 | 2.60×10¹⁸ | 9.1925 | 0.0000 | 0.0000 | 4.3539 | 0.0000 | 1.6214 |
| −0.060 | 5.55×10¹⁸ | 19.5827 | 0.0000 | 0.0000 | 9.2717 | 0.0000 | 3.4489 |
| −0.040 | 1.16×10¹⁹ | 40.9640 | 0.0000 | 0.0000 | 19.3803 | 0.0000 | 7.1925 |
| −0.020 | 2.35×10¹⁹ | 82.8709 | 0.0000 | 0.0000 | 39.1501 | 0.0000 | 14.4617 |
| 0.000 | 4.52×10¹⁹ | 158.8690 | 0.0000 | 0.0000 | 74.8783 | 0.0000 | 27.4078 |
| +0.020 | 8.08×10¹⁹ | 283.3890 | 0.0000 | 0.0000 | 133.2350 | 0.0000 | 47.9394 |

Between those rows, the 1.0×10¹⁷ holes per cm³ of a net doping of 10¹⁷ have this σ/τ, in the same unit:

```
    0.3530     0.0000     0.0000
    0.0000     0.1672     0.0000
    0.0000     0.0000     0.0623
```

Dividing by ne²/mₑ = 0.2818, also in that unit, gives 1/m in 1/mₑ:

```
    1.253     0.000     0.000
    0.000     0.594     0.000
    0.000     0.000     0.221
```

Its principal masses are 0.80 along [0 1 0], 1.7 along [0 0 1] and 4.5 along [1 0 0]. The conductivity mass of grains side by side is their harmonic mean, 1.45 mₑ. The Fermi level lies 0.165 eV from the edge, inside the gap, where one parabolic band of free electrons would hold 4.30×10¹⁶ per cm³. The density-of-states mass is therefore (1.00×10¹⁷/4.30×10¹⁶)^(2/3) = 1.76 mₑ.

With four different tenths of the k-points left out of the fit, though never the two at the edges, the conductivity mass is 1.420, 1.455, 1.452 and 1.450. Its largest change, 0.031 mₑ, is taken as the error from the sampling.

For electrons at 300 K, BoltzTraP2 returned these densities and conductivities, with σ/τ in 10¹⁶ S/(m s):

| Fermi level into the band (eV) | Electrons per cm³ | xx | xy | xz | yy | yz | zz |
| --- | --- | --- | --- | --- | --- | --- | --- |
| −0.200 | 1.42×10¹⁶ | 0.0354 | 0.0000 | 0.0000 | 0.0607 | 0.0000 | 0.0189 |
| −0.180 | 3.09×10¹⁶ | 0.0768 | 0.0000 | 0.0000 | 0.1316 | 0.0000 | 0.0410 |
| −0.160 | 6.69×10¹⁶ | 0.1665 | 0.0000 | 0.0000 | 0.2853 | 0.0000 | 0.0888 |
| −0.140 | 1.45×10¹⁷ | 0.3606 | 0.0000 | 0.0000 | 0.6179 | 0.0000 | 0.1922 |
| −0.120 | 3.14×10¹⁷ | 0.7802 | 0.0000 | 0.0000 | 1.3371 | 0.0000 | 0.4158 |
| −0.100 | 6.77×10¹⁷ | 1.6844 | 0.0000 | 0.0000 | 2.8869 | 0.0000 | 0.8976 |
| −0.080 | 1.46×10¹⁸ | 3.6198 | 0.0000 | 0.0000 | 6.2053 | 0.0000 | 1.9281 |
| −0.060 | 3.10×10¹⁸ | 7.7042 | 0.0000 | 0.0000 | 13.2133 | 0.0000 | 4.1004 |
| −0.040 | 6.48×10¹⁸ | 16.0852 | 0.0000 | 0.0000 | 27.6134 | 0.0000 | 8.5479 |
| −0.020 | 1.31×10¹⁹ | 32.4143 | 0.0000 | 0.0000 | 55.7430 | 0.0000 | 17.1798 |
| 0.000 | 2.51×10¹⁹ | 61.6877 | 0.0000 | 0.0000 | 106.3850 | 0.0000 | 32.5713 |
| +0.020 | 4.47×10¹⁹ | 108.7570 | 0.0000 | 0.0000 | 188.2180 | 0.0000 | 57.1774 |
| +0.040 | 7.38×10¹⁹ | 176.6770 | 0.0000 | 0.0000 | 306.4650 | 0.0000 | 92.4655 |

Between those rows, the 1.0×10¹⁷ electrons per cm³ of a net doping of 10¹⁷ have this σ/τ, in the same unit:

```
    0.2488     0.0000     0.0000
    0.0000     0.4264     0.0000
    0.0000     0.0000     0.1326
```

Dividing by ne²/mₑ = 0.2818, also in that unit, gives 1/m in 1/mₑ:

```
    0.883     0.000     0.000
    0.000     1.513     0.000
    0.000     0.000     0.471
```

Its principal masses are 0.66 along [0 0 1], 1.1 along [0 1 0] and 2.1 along [1 0 0]. The conductivity mass of grains side by side is their harmonic mean, 1.05 mₑ. The Fermi level lies 0.150 eV from the edge, inside the gap, where one parabolic band of free electrons would hold 7.69×10¹⁶ per cm³. The density-of-states mass is therefore (1.00×10¹⁷/7.69×10¹⁶)^(2/3) = 1.19 mₑ.

With four different tenths of the k-points left out of the fit, though never the two at the edges, the conductivity mass is 1.047, 1.046, 1.047 and 1.045. Its largest change, 0.0017 mₑ, is taken as the error from the sampling. BoltzTraP2's four fits and sums, for both carriers, took 11 s on 4 CPUs (Intel Xeon).

Hotter carriers reach further from the edge, where a band is no longer a parabola and other valleys begin:

| Carriers | T (K) | Lightest | Middle | Heaviest | Conductivity mass | Density-of-states mass |
| --- | --- | --- | --- | --- | --- | --- |
| holes | 300 | 0.798 | 1.68 | 4.52 | 1.45 | 1.76 |
| holes | 600 | 0.800 | 1.75 | 5.82 | 1.51 | 1.87 |
| holes | 900 | 0.844 | 1.95 | 7.55 | 1.64 | 1.98 |
| electrons | 300 | 0.661 | 1.13 | 2.12 | 1.05 | 1.19 |
| electrons | 600 | 0.706 | 1.16 | 2.66 | 1.13 | 1.33 |
| electrons | 900 | 0.733 | 1.16 | 3.45 | 1.19 | 1.46 |

### The undoped crystal

A band holds carriers as N = 2(m kT/2πħ²)^(3/2) levels at its edge would, with m the density-of-states mass above. Heat then excites nᵢ = √(N_c N_v) exp(−E_g/2kT) of each kind. The gap is 1.975 + 2.295 = 4.270 eV, with the correction from the dielectric-dependent hybrid of r²SCAN, and is kept at its value for atoms at rest. Hybrids differ in how much exact exchange they mix in, and so in the gap. In the calculation of this polymorph's optics, HSE06 widens it by 3.064 − 1.930 = 1.134 eV. That would multiply nᵢ at 300 K by exp((2.295 − 1.134) eV/2kT), which is about 5.6×10⁹, and shows how uncertain nᵢ is.

| T (K) | N_c (per cm³) | N_v (per cm³) | E_g/2kT | nᵢ (per cm³) | Fermi level above the valence top (eV) |
| --- | --- | --- | --- | --- | --- |
| 300 | 3.26×10¹⁹ | 5.84×10¹⁹ | 82.59 | 5.91×10⁻¹⁷ | 2.143 |
| 600 | 1.09×10²⁰ | 1.81×10²⁰ | 41.30 | 164 | 2.148 |
| 900 | 2.30×10²⁰ | 3.64×10²⁰ | 27.53 | 3.20×10⁸ | 2.153 |

### The Hall effect

With one kind of carrier alone, a Hall measurement gives n/r in place of the carriers' density n. With one time between collisions, the factor r is 1 for a single parabolic band, and departs from it where bands are warped or where light and heavy carriers conduct together. The sums were taken on a mesh of 125×49×45. For each carrier, S is the sum of v²(−∂f/∂E) along an axis, in 1/mₑ, and A is that of the slopes times the band's curvature in the plane of two axes, in 1/mₑ². For a field along axis 3, r₃ = A₁₂/(S₁S₂), and likewise for the others. None is given where the carriers would have to move along an axis with a mass over 3, since they would hop. A time that changes with energy would raise r. The fit and these sums took 7 s on 16 CPUs (AMD EPYC).

For holes, axes 1, 2 and 3 lie along [0 −1 0], [0 0 1] and [−1 0 0].

| T (K) | Per cm³ | S₁ | S₂ | S₃ | A₂₃ | A₁₃ | A₁₂ | r₃ |
| --- | --- | --- | --- | --- | --- | --- | --- | --- |
| 300 | 10¹⁷ | 1.253 | 0.5936 | 0.2212 | 0.1316 | 0.2750 | 0.7461 | 1.00 |
| 300 | 10¹⁹ | 1.251 | 0.5922 | 0.2199 | 0.1304 | 0.2729 | 0.7435 | 1.00 |
| 300 | 10²⁰ | 1.245 | 0.5849 | 0.2082 | 0.1219 | 0.2562 | 0.7313 | 1.00 |
| 600 | 10¹⁷ | 1.250 | 0.5710 | 0.1718 | 0.09904 | 0.2094 | 0.7238 | 1.01 |
| 600 | 10¹⁹ | 1.250 | 0.5706 | 0.1709 | 0.09847 | 0.2082 | 0.7235 | 1.01 |
| 600 | 10²⁰ | 1.250 | 0.5673 | 0.1633 | 0.09351 | 0.1982 | 0.7205 | 1.02 |
| 900 | 10¹⁷ | 1.184 | 0.5134 | 0.1324 | 0.06964 | 0.1499 | 0.6477 | 1.07 |
| 900 | 10¹⁹ | 1.183 | 0.5127 | 0.1318 | 0.06926 | 0.1491 | 0.6470 | 1.07 |
| 900 | 10²⁰ | 1.178 | 0.5071 | 0.1271 | 0.06584 | 0.1422 | 0.6398 | 1.07 |

For electrons, axes 1, 2 and 3 lie along [0 0 −1], [0 1 0] and [1 0 0].

| T (K) | Per cm³ | S₁ | S₂ | S₃ | A₂₃ | A₁₃ | A₁₂ | r₁ | r₂ | r₃ |
| --- | --- | --- | --- | --- | --- | --- | --- | --- | --- | --- |
| 300 | 10¹⁷ | 1.513 | 0.8832 | 0.4707 | 0.4185 | 0.7130 | 1.344 | 1.01 | 1.00 | 1.01 |
| 300 | 10¹⁹ | 1.512 | 0.8798 | 0.4668 | 0.4137 | 0.7064 | 1.338 | 1.01 | 1.00 | 1.01 |
| 300 | 10²⁰ | 1.452 | 0.8380 | 0.4367 | 0.3695 | 0.6322 | 1.229 | 1.01 | 1.00 | 1.01 |
| 600 | 10¹⁷ | 1.416 | 0.8605 | 0.3759 | 0.3273 | 0.5354 | 1.228 | 1.01 | 1.01 | 1.01 |
| 600 | 10¹⁹ | 1.413 | 0.8599 | 0.3734 | 0.3248 | 0.5306 | 1.225 | 1.01 | 1.01 | 1.01 |
| 600 | 10²⁰ | 1.392 | 0.8574 | 0.3515 | 0.3050 | 0.4905 | 1.203 | 1.01 | 1.00 | 1.01 |
| 900 | 10¹⁷ | 1.365 | 0.8586 | 0.2903 | 0.2506 | 0.4009 | 1.191 | 1.01 | 1.01 | 1.02 |
| 900 | 10¹⁹ | 1.364 | 0.8586 | 0.2887 | 0.2491 | 0.3983 | 1.190 | 1.01 | 1.01 | 1.02 |
| 900 | 10²⁰ | 1.356 | 0.8588 | 0.2745 | 0.2367 | 0.3758 | 1.184 | 1.00 | 1.01 | 1.02 |

### Limits

A mass's error bar is its largest change when a tenth of the k-points is left out of the fit. That covers the sampling alone, and not the functional or the model. Along [1 0 0] the holes' mass is over 3, so their motion that way would be by hopping, and band transport's values along it aren't to be believed. No Boltzmann mobility is given. It would need the static permittivity and the elastic constants of this cell from DFT. Whether the crystal can be doped is a question for its defects.

## Thermoelectric transport in RbCu2BO3 (S2)

The bands are VASP's, in r²SCAN, with a Hubbard U where the polymorph has one.

The values are those of state S2, which stands for the polymorph. The bands, and any rates of scattering, are those of the calculation of the carriers.

### From the bands alone

The Seebeck coefficient S is the mean entropy that a carrier takes with it, over its charge. It depends on how the time between collisions changes with energy, and not on its size, so with few carriers, all of one kind, the bands nearly settle it. Rigid bands are filled to each doping. Two simple models show how much it hangs on the scattering: one time for all carriers, and a rate in proportion to the density of states, as sound waves give. σ/τ is the conductivity for each second of that one time. A mean S is tr(σS)/tr σ, in which each direction counts by its conductivity, so off-diagonal terms can put it outside the three entries shown. The second model's rate can turn the sign of S, which is that model's doing and no prediction. Where heat excites about as many carriers as the doping gives, electrons and holes cancel in S, which then hangs on the gap and on the ratio of their times.

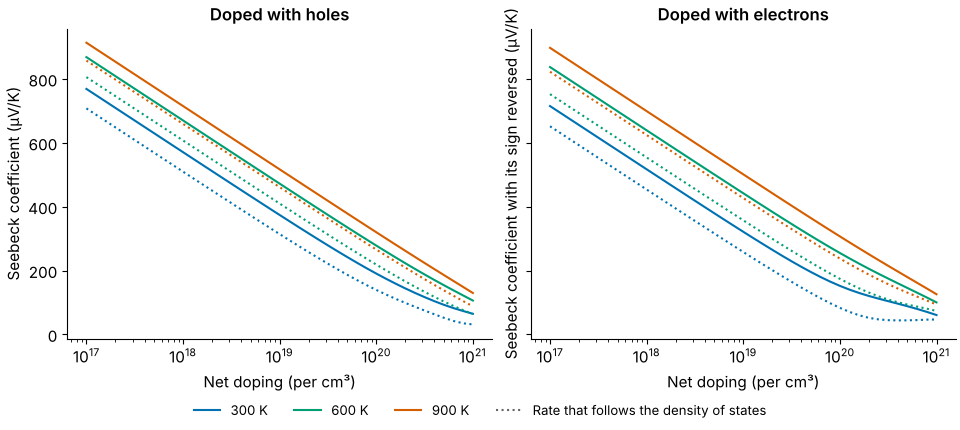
The Seebeck coefficient of RbCu2BO3 (S2) from its bands alone, for grains side by side. Solid lines give every carrier the same time between collisions, and dotted ones a rate of scattering in proportion to the density of states.

With holes, BoltzTraP2's sums give the following, with S in μV/K:

| T (K) | Net doping per cm³ | Fermi level into the band (eV) | S xx | S yy | S zz | Mean S | Mean S in the second model | σ/τ (S/(m s)) |
| --- | --- | --- | --- | --- | --- | --- | --- | --- |
| 300 | 10¹⁷ | −0.165 | +771 | +769 | +753 | +769 | +708 | 1.94×10¹⁵ |
| 300 | 3×10¹⁷ | −0.136 | +677 | +675 | +658 | +674 | +613 | 5.83×10¹⁵ |
| 300 | 10¹⁸ | −0.105 | +573 | +571 | +555 | +571 | +510 | 1.94×10¹⁶ |
| 300 | 3×10¹⁸ | −0.076 | +479 | +477 | +460 | +476 | +416 | 5.82×10¹⁶ |
| 300 | 10¹⁹ | −0.044 | +377 | +375 | +358 | +374 | +314 | 1.94×10¹⁷ |
| 300 | 3×10¹⁹ | −0.013 | +285 | +284 | +266 | +283 | +225 | 5.79×10¹⁷ |
| 300 | 10²⁰ | +0.028 | +193 | +193 | +170 | +190 | +139 | 1.91×10¹⁸ |
| 300 | 3×10²⁰ | +0.082 | +123 | +121 | +93 | +120 | +77 | 5.73×10¹⁸ |
| 300 | 10²¹ | +0.180 | +70 | +60 | +31 | +64 | +31 | 1.86×10¹⁹ |
| 600 | 10¹⁷ | −0.388 | +875 | +866 | +832 | +868 | +806 | 1.87×10¹⁵ |
| 600 | 3×10¹⁷ | −0.331 | +780 | +771 | +737 | +774 | +711 | 5.62×10¹⁵ |
| 600 | 10¹⁸ | −0.269 | +676 | +667 | +634 | +670 | +607 | 1.87×10¹⁶ |
| 600 | 3×10¹⁸ | −0.212 | +582 | +573 | +539 | +576 | +513 | 5.62×10¹⁶ |
| 600 | 10¹⁹ | −0.149 | +478 | +469 | +436 | +472 | +410 | 1.87×10¹⁷ |
| 600 | 3×10¹⁹ | −0.090 | +385 | +376 | +342 | +379 | +317 | 5.61×10¹⁷ |
| 600 | 10²⁰ | −0.022 | +285 | +275 | +240 | +278 | +219 | 1.86×10¹⁸ |
| 600 | 3×10²⁰ | +0.052 | +198 | +187 | +152 | +192 | +137 | 5.52×10¹⁸ |
| 600 | 10²¹ | +0.163 | +112 | +99 | +70 | +106 | +63 | 1.74×10¹⁹ |
| 900 | 10¹⁷ | −0.636 | +920 | +907 | +878 | +913 | +858 | 1.72×10¹⁵ |
| 900 | 3×10¹⁷ | −0.551 | +825 | +813 | +784 | +819 | +763 | 5.16×10¹⁵ |
| 900 | 10¹⁸ | −0.457 | +722 | +709 | +680 | +715 | +659 | 1.72×10¹⁶ |
| 900 | 3×10¹⁸ | −0.372 | +627 | +614 | +585 | +621 | +565 | 5.15×10¹⁶ |
| 900 | 10¹⁹ | −0.278 | +524 | +511 | +482 | +517 | +461 | 1.72×10¹⁷ |
| 900 | 3×10¹⁹ | −0.192 | +429 | +416 | +387 | +423 | +367 | 5.14×10¹⁷ |
| 900 | 10²⁰ | −0.094 | +326 | +313 | +285 | +320 | +266 | 1.70×10¹⁸ |
| 900 | 3×10²⁰ | +0.004 | +234 | +221 | +194 | +228 | +177 | 5.00×10¹⁸ |
| 900 | 10²¹ | +0.137 | +135 | +121 | +105 | +130 | +88 | 1.53×10¹⁹ |

With four different tenths of the k-points left out of the fit, the mean S at 300 K and 10¹⁹ holes per cm³ is +372.4, +373.8, +373.8 and +374.7.

With electrons, BoltzTraP2's sums give the following, with S in μV/K:

| T (K) | Net doping per cm³ | Fermi level into the band (eV) | S xx | S yy | S zz | Mean S | Mean S in the second model | σ/τ (S/(m s)) |
| --- | --- | --- | --- | --- | --- | --- | --- | --- |
| 300 | 10¹⁷ | −0.150 | −716 | −716 | −709 | −715 | −652 | 2.69×10¹⁵ |
| 300 | 3×10¹⁷ | −0.121 | −622 | −622 | −614 | −621 | −557 | 8.08×10¹⁵ |
| 300 | 10¹⁸ | −0.090 | −518 | −518 | −511 | −517 | −454 | 2.69×10¹⁶ |
| 300 | 3×10¹⁸ | −0.061 | −424 | −424 | −417 | −423 | −360 | 8.07×10¹⁶ |
| 300 | 10¹⁹ | −0.028 | −323 | −323 | −315 | −321 | −258 | 2.68×10¹⁷ |
| 300 | 3×10¹⁹ | +0.006 | −235 | −234 | −227 | −233 | −169 | 7.99×10¹⁷ |
| 300 | 10²⁰ | +0.054 | −157 | −151 | −144 | −152 | −83 | 2.56×10¹⁸ |
| 300 | 3×10²⁰ | +0.116 | −117 | −106 | −83 | −106 | −45 | 7.21×10¹⁸ |
| 300 | 10²¹ | +0.221 | −65 | −65 | −14 | −60 | −47 | 2.37×10¹⁹ |
| 600 | 10¹⁷ | −0.362 | −848 | −840 | −802 | −837 | −752 | 2.49×10¹⁵ |
| 600 | 3×10¹⁷ | −0.305 | −754 | −745 | −708 | −743 | −658 | 7.47×10¹⁵ |
| 600 | 10¹⁸ | −0.242 | −650 | −642 | −604 | −639 | −554 | 2.49×10¹⁶ |
| 600 | 3×10¹⁸ | −0.185 | −556 | −547 | −510 | −545 | −460 | 7.47×10¹⁶ |
| 600 | 10¹⁹ | −0.122 | −453 | −445 | −407 | −442 | −357 | 2.49×10¹⁷ |
| 600 | 3×10¹⁹ | −0.062 | −361 | −353 | −314 | −350 | −266 | 7.43×10¹⁷ |
| 600 | 10²⁰ | +0.009 | −267 | −258 | −215 | −255 | −174 | 2.44×10¹⁸ |
| 600 | 3×10²⁰ | +0.088 | −189 | −182 | −130 | −178 | −111 | 7.16×10¹⁸ |
| 600 | 10²¹ | +0.211 | −105 | −105 | −45 | −100 | −73 | 2.32×10¹⁹ |
| 900 | 10¹⁷ | −0.600 | −907 | −902 | −848 | −897 | −823 | 2.36×10¹⁵ |
| 900 | 3×10¹⁷ | −0.515 | −813 | −807 | −753 | −803 | −728 | 7.08×10¹⁵ |
| 900 | 10¹⁸ | −0.422 | −709 | −704 | −649 | −699 | −624 | 2.36×10¹⁶ |
| 900 | 3×10¹⁸ | −0.336 | −615 | −609 | −555 | −605 | −530 | 7.08×10¹⁶ |
| 900 | 10¹⁹ | −0.242 | −511 | −506 | −451 | −501 | −427 | 2.36×10¹⁷ |
| 900 | 3×10¹⁹ | −0.155 | −417 | −412 | −357 | −408 | −334 | 7.06×10¹⁷ |
| 900 | 10²⁰ | −0.056 | −316 | −311 | −255 | −307 | −238 | 2.34×10¹⁸ |
| 900 | 3×10²⁰ | +0.046 | −227 | −224 | −165 | −219 | −161 | 6.90×10¹⁸ |
| 900 | 10²¹ | +0.192 | −130 | −130 | −74 | −126 | −94 | 2.20×10¹⁹ |

With four different tenths of the k-points left out of the fit, the mean S at 300 K and 10¹⁹ electrons per cm³ is −321.8, −321.2, −321.5 and −321.3.

### Limits

The error bar on a Seebeck coefficient from the bands alone is its largest change when a tenth of the k-points is left out of the fit. That covers the sampling alone, and not the functional or the model. Along [1 0 0] the holes' mass is over 3, so their motion that way would be by hopping, and band transport's values along it aren't to be believed. No power factor is given. It would need the static permittivity and the elastic constants of this cell from DFT. The bands are taken as rigid, and as they are at 0 K. Whether the crystal can be doped so far, or survives these temperatures, isn't decided here.
